# Simulated properties of VCo5F20, polymorph S6

The nominal charges in VCo5F20 are V +5, Co +3 and F -1. A structure search gave the polymorphs and their orderings their names. “The learned potential” is the interatomic potential of that search. Our DFT code, like VASP, is a plane-wave DFT code. r²SCAN+EpsX is a hybrid whose share of exact exchange is set by the crystal's calculated ε∞. These logs supplement a report on the compound, whose other calculations supply the inputs that aren't derived here.

S6, an ordered state, as relaxed in r²SCAN+rVV10 with no U, in fractional coordinates:
P1; a 5.290, b 9.596, c 13.751, α 99.7, β 98.5, γ 90.0
V 0.499 0.230 0.156
V 0.988 0.714 0.154
Co 0.048 0.979 0.650
Co 0.667 0.288 0.910
Co 0.765 0.673 0.449
Co 0.546 0.222 0.640
Co 0.166 0.537 0.910
Co 0.046 0.473 0.640
Co 0.673 0.787 0.914
Co 0.267 0.930 0.451
Co 0.548 0.720 0.650
Co 0.175 0.041 0.916
F 0.840 0.302 0.603
F 0.248 0.151 0.684
F 0.484 0.626 0.519
F 0.994 0.390 0.948
F 0.846 0.124 0.878
F 0.713 0.745 0.046
F 0.308 0.206 0.241
F 0.790 0.783 0.236
F 0.148 0.439 0.774
F 0.579 0.840 0.426
F 0.340 0.376 0.603
F 0.670 0.562 0.338
F 0.743 0.066 0.681
F 0.341 0.183 0.874
F 0.494 0.452 0.948
F 0.365 0.387 0.132
F 0.174 0.640 0.044
F 0.854 0.544 0.130
F 0.648 0.321 0.774
F 0.079 0.752 0.426
F 0.848 0.795 0.598
F 0.244 0.649 0.680
F 0.457 0.107 0.516
F 0.002 0.892 0.946
F 0.840 0.624 0.874
F 0.678 0.246 0.044
F 0.111 0.874 0.138
F 0.760 0.302 0.235
F 0.149 0.935 0.775
F 0.984 0.010 0.520
F 0.348 0.879 0.598
F 0.956 0.528 0.516
F 0.748 0.565 0.684
F 0.345 0.685 0.878
F 0.503 0.951 0.946
F 0.239 0.679 0.238
F 0.219 0.146 0.048
F 0.612 0.059 0.141
F 0.649 0.826 0.775
F 0.168 0.986 0.339
V has 6 F at 1.70–1.99 Å; Co has 5 or 6 F at 1.72–2.03 Å.
By those neighbours, no two V share an anion; the Co polyhedra share corners with one another and form sheets. All the bonds between cations and anions together form sheets.

A calculation below may use another cell or other axes, or relax the structure again.

## Magnetism of VCo5F20, polymorph S6

These runs look for the magnetic ground state. They fix a Hubbard U, try several fillings of the open shells, and go on to compare spin orders where there are any to compare.

Starting structure, polymorph S6, as r²SCAN+rVV10 relaxed it
atoms  volume (Å³ an atom)
52     13.083

Our DFT code, linear response in r²SCAN+U, polymorph S6, in a first state, with U in = Co 4.0 eV, cell repeated 1×1×1
Crystal: 52 atoms, lattice volume = 680.311 Å³
Co (atom 42 and its equivalents): n₀ = 6.6434, χ₀ = -0.1668 eV⁻¹, χ = -0.0936 eV⁻¹, U = 4.682 eV
Co (atom 43 and its equivalents): n₀ = 6.6141, χ₀ = -0.1637 eV⁻¹, χ = -0.0931 eV⁻¹, U = 4.631 eV
Co (atom 44 and its equivalents): n₀ = 6.6950, χ₀ = -0.1873 eV⁻¹, χ = -0.0944 eV⁻¹, U = 5.251 eV
Co (atom 45 and its equivalents): n₀ = 6.6175, χ₀ = -0.1677 eV⁻¹, χ = -0.0943 eV⁻¹, U = 4.634 eV
Co (atom 46 and its equivalents): n₀ = 6.6142, χ₀ = -0.1645 eV⁻¹, χ = -0.0933 eV⁻¹, U = 4.635 eV
Co (atom 47 and its equivalents): n₀ = 6.6176, χ₀ = -0.1678 eV⁻¹, χ = -0.0943 eV⁻¹, U = 4.638 eV
Co (atom 48 and its equivalents): n₀ = 6.6190, χ₀ = -0.1633 eV⁻¹, χ = -0.0927 eV⁻¹, U = 4.665 eV
Co (atom 49 and its equivalents): n₀ = 6.6949, χ₀ = -0.1867 eV⁻¹, χ = -0.0942 eV⁻¹, U = 5.254 eV
(the other sites' lines are left out, though they count in each element's mean)

Our DFT code, linear response in r²SCAN+U, polymorph S6, in the lowest state of the search below, with U in = Co 4.77 eV, cell repeated 1×1×1
Crystal: 52 atoms, lattice volume = 680.311 Å³
Co (atom 42 and its equivalents): n₀ = 6.6217, χ₀ = -0.1577 eV⁻¹, χ = -0.0911 eV⁻¹, U = 4.630 eV
Co (atom 43 and its equivalents): n₀ = 6.5915, χ₀ = -0.1543 eV⁻¹, χ = -0.0905 eV⁻¹, U = 4.570 eV
Co (atom 44 and its equivalents): n₀ = 6.6730, χ₀ = -0.1788 eV⁻¹, χ = -0.0924 eV⁻¹, U = 5.233 eV
Co (atom 45 and its equivalents): n₀ = 6.5941, χ₀ = -0.1580 eV⁻¹, χ = -0.0918 eV⁻¹, U = 4.566 eV
Co (atom 46 and its equivalents): n₀ = 6.5915, χ₀ = -0.1550 eV⁻¹, χ = -0.0907 eV⁻¹, U = 4.573 eV
Co (atom 47 and its equivalents): n₀ = 6.5942, χ₀ = -0.1581 eV⁻¹, χ = -0.0918 eV⁻¹, U = 4.570 eV
Co (atom 48 and its equivalents): n₀ = 6.5967, χ₀ = -0.1541 eV⁻¹, χ = -0.0901 eV⁻¹, U = 4.607 eV
Co (atom 49 and its equivalents): n₀ = 6.6730, χ₀ = -0.1782 eV⁻¹, χ = -0.0922 eV⁻¹, U = 5.234 eV
(the other sites' lines are left out, though they count in each element's mean)

U by element, polymorph S6. The U used comes from the state before the last search, as the mean over that element's sites, and the last column is how far it moves when recalculated in that search's lowest state
element  U used (eV)  from             change (eV)
Co       4.77         linear response  -0.05

Occupation-matrix control in r²SCAN+U, polymorph S6, Co with 6 electrons: 9 of 9 starts converged (the shell has 5 high-spin fillings), and the lowest 9 are listed
start                         above lowest (eV an ion)  gap (eV)  moments (μB)
↑ z2 xz yz x2-y2 xy, ↓ yz     0.0000                    1.94      F |m| 0.00 to 0.31 Co |m| 3.02 to 3.22
↑ z2 xz yz x2-y2 xy, ↓ xz     0.0000                    1.94      F |m| 0.00 to 0.31 Co |m| 3.02 to 3.22
↑ z2 xz yz x2-y2 xy, ↓ xy     0.0000                    1.94      F |m| 0.00 to 0.31 Co |m| 3.02 to 3.22
↑ z2 xz yz x2-y2 xy, ↓ x2-y2  0.0000                    1.94      F |m| 0.00 to 0.31 Co |m| 3.02 to 3.22
↑ z2 xz yz x2-y2 xy, ↓ z2     0.0000                    1.94      F |m| 0.00 to 0.31 Co |m| 3.02 to 3.22
↑ xz yz x2-y2 xy, ↓ yz xy     0.6108                    0.33      F |m| 0.00 to 0.29 Co |m| 1.85 to 3.00
↑ xz yz x2-y2, ↓ xz yz x2-y2  0.6804                    1.02      F |m| 0.00 to 0.12 Co |m| 0.00 to 1.86
↑ xz yz x2-y2 xy, ↓ xz yz     0.6844                    0.27      F |m| 0.00 to 0.17 Co |m| 1.87 to 1.98
↑ xz yz xy, ↓ xz yz xy        1.0619                    1.60      Co |m| 0.00 to 0.00

The routes to the ground state at that U, polymorph S6. Each is named for its start, which the run is free to leave. The fillings tried have the nominal charge's count of electrons, or one within an electron of it. Where none of them beat the state that the search began with, an element's lowest filling is that state's
route                          E (eV)         gap (eV)  moments (μB)
lowest of all                  -89528.73165   2.775     F |m| 0.00 to 0.30 Co |m| 3.00 to 3.19
each element's lowest filling  -89527.99969   1.944     F |m| 0.00 to 0.31 Co |m| 3.02 to 3.22
Our code's search              -89528.73165   2.775     F |m| 0.00 to 0.30 Co |m| 3.00 to 3.19
U-ramping                      not converged            none

Unlike fillings after relaxation of the cell and atoms in r²SCAN+U+D4, polymorph S6. The spin orders are calculated on filling 1
state      atoms  volume (Å³ an atom)  space group  E (eV)        gap (eV)  moments (μB)
filling 1  52     13.439               P1           -89530.3636   2.104     F |m| 0.00 to 0.31 Co |m| 3.02 to 3.22
filling 2  52     13.196               P1           -89525.02428  0.971     F |m| 0.00 to 0.30 Co |m| 1.87 to 2.99

The same in HSE06+D4, polymorph S6
state      E (eV)        gap (eV)  moments (μB)
filling 1  -89397.50616  2.762     F |m| 0.00 to 0.33 Co |m| 0.01 to 3.22
filling 2  -89393.7874   2.338     F |m| 0.00 to 0.33 Co |m| 1.74 to 3.00

The primitive cell to which the supercells and wavevectors below refer, and its spins, polymorph S6
a =   5.3324   0.0005  -0.0209  (Å; length 5.332)
b =  -0.0017   9.6698  -0.0086  (Å; length 9.670)
c =  -2.0097  -2.3420  13.5628  (Å; length 13.909)
element  fractional position   moment (μB)
Co       0.0479 0.9794 0.6502  +3.18
Co       0.6645 0.2885 0.9100  +3.21
Co       0.7703 0.6728 0.4509  +3.02
Co       0.5465 0.2221 0.6418  +3.22
Co       0.1644 0.5376 0.9103  +3.21
Co       0.0464 0.4735 0.6417  +3.22
Co       0.6713 0.7878 0.9132  +3.20
Co       0.2717 0.9299 0.4519  +3.03
Co       0.5481 0.7198 0.6497  +3.18
Co       0.1722 0.0408 0.9144  +3.20

Collinear spin orders in r²SCAN+U, polymorph S6: the lowest 14 of 32, each against parallel spins in its own supercell (rows of the matrix on the primitive cell)
supercell    spins                 above parallel (meV a primitive cell)  gap (eV)
100/010/001  uuddduuudd            -751.293                               2.95
100/010/001  uuudduuddd            -695.379                               2.94
100/010/001  uddduududu            -631.743                               2.95
100/010/001  ududuudddu            -574.402                               2.91
100/010/001  uduuududdd            -525.762                               2.74
100/010/001  uudduududu            -521.116                               2.59
101/010/002  uuddudddudduuuduuudu  -460.777                               2.56
100/010/001  uuududduud            -454.814                               2.64
101/010/002  uuudduuddddduuudduuu  -447.618                               2.68
101/010/002  duddududuuuduuduuudd  -447.528                               2.62
100/010/001  udduuduudd            -433.739                               2.71
101/010/002  uuddudduuddduduuuddu  -431.898                               2.50
100/010/001  uuduudddud            -430.653                               2.65
100/010/001  uuuudddddu            -403.017                               2.75

The order that is called the lowest from here on, polymorph S6
uuddduuudd in 100/010/001

Heisenberg fit, E = −Σ J s·s′ over pairs of unit spins within 8.25 Å, polymorph S6: 32 orders, rms energy 416.431 meV, rms miss of an order that is left out 15.343 meV
pair   distance (Å)  pairs a cell  J (meV)         error (meV)
Co–Co  3.13–3.13     2             -9.799          1.191
Co–Co  3.56–3.67     24            -14.937         0.190
Co–Co  3.81–3.83     2             -3.598          1.043
Co–Co  4.60–4.80     3             1.416           1.021
Co–Co  4.80–4.98     9             -0.321          0.349
Co–Co  5.03–5.20     14            -0.113          0.235
Co–Co  5.33–5.52     12            -0.249          0.211
Co–Co  5.62–5.73     6             -0.342          0.423
Co–Co  5.94–6.09     8             -0.125          0.263
Co–Co  6.32–6.52     10            -0.163          0.229
Co–Co  6.61–6.77     6             not determined
Co–Co  6.82–6.85     2             not determined
Co–Co  7.16–7.35     20            -0.086          0.124
Co–Co  7.37–7.44     4             not determined
Co–Co  7.59–7.78     26            not determined
Co–Co  7.81–8.00     14            not determined
Co–Co  8.01–8.17     14            not determined

Our DFT code, HSE06, polymorph S6, the lowest order, run in supercell 100/010/001
Crystal: 52 atoms, lattice volume = 698.833 Å³
Magnetization: 0.0000 μB (238.0000 up, 238.0000 down)
Absolute magnetization: 37.6481 μB (∫|ρ↑−ρ↓|, with the PAW one-centre terms)
E sigma→0 (E₀):  -89395.833866 eV

Our DFT code, HSE06, polymorph S6, a rival (uuudduuddd in 100/010/001), run in supercell 100/010/001
Crystal: 52 atoms, lattice volume = 698.833 Å³
Magnetization: 0.0000 μB (238.0000 up, 238.0000 down)
Absolute magnetization: 37.6568 μB (∫|ρ↑−ρ↓|, with the PAW one-centre terms)
E sigma→0 (E₀):  -89395.776521 eV

That rival above the lowest order, polymorph S6. It is the closest among the orders that fit one supercell with the lowest, kept their moments before the hybrid and differ from it in the fitted pairs' alignments. The hybrid's difference is rounded to a hundredth of a meV
functional  meV a primitive cell
r²SCAN+U    55.914
HSE06       57.340

Classical Monte Carlo on the fitted couplings, without anisotropy, polymorph S6. Those that aren't determined keep the damped fit's own values. The order parameter m is the root of the spins' share in their strongest wavevector, and the other columns are the largest cell's. χ is from the net moment's mean square with nothing subtracted, so in a cell with a net moment it grows with the cell
T (K)  m, 480 spins  m, 1280 spins  m, 2880 spins  C (k_B a spin)  χ (μB/T a spin)  net moment / saturation  wavevector
7.32   0.895         0.756          0.849          0.95            0.00288          0.002                    0 0 0
9.71   0.812         0.699          0.713          1.18            0.00265          0.002                    0 0 0.25
12     0.854         0.762          0.765          0.68            0.00286          0.002                    0 0 0.25
15.9   0.817         0.657          0.753          1.12            0.00275          0.002                    0 0 0
20     0.792         0.767          0.764          0.95            0.00286          0.003                    0 0 0.25
26.1   0.881         0.708          0.730          1.07            0.00287          0.003                    0 0 0.25
34.7   0.794         0.774          0.704          1.14            0.00299          0.004                    0 0 0
46.1   0.778         0.732          0.613          0.97            0.00327          0.004                    0 0 0
57     0.752         0.637          0.582          1.03            0.00283          0.005                    0 0 0
75.6   0.751         0.627          0.635          1.38            0.00314          0.006                    0 0 0.5
93.5   0.680         0.639          0.556          1.29            0.00325          0.006                    0 0 0
124    0.593         0.521          0.491          1.07            0.00345          0.007                    0 0 0.25
153    0.492         0.416          0.381          1.33            0.00346          0.008                    0 0 0
204    0.302         0.219          0.158          0.87            0.00377          0.010                    0 0 0.25
270    0.254         0.166          0.117          0.46            0.00368          0.011                    0 0 0.25
334    0.245         0.158          0.110          0.27            0.00328          0.012                    0 0.167 0.25

Peaks in that Monte Carlo, polymorph S6
spins  peak of m's variance (K)  maximum of smoothed C (K)  its height (k_B a spin)
480    55.54                     153                        1.58
1280   28.64                     165                        1.69
2880   23.79                     165                        1.49
peak of m's variance for 8 sets of couplings drawn from the fit's errors, each cooled through half as many temperatures, 480 spins (K): 70.7, 21.29, 16.13, 56.66, 96.0, 33.66, 103.75, 22.4
their standard deviation (K): 34.69
m at the lowest temperature (2 K), from the smallest cell to the largest: 0.909, 0.801, 0.846
the largest cell's strongest wavevector at the 21 temperatures below the peak: 0 0 0 at 11; 0 0 0.25 at 8; 0 0 0.5 at 2
its highest m there: 0.876
m stays large well above the peak of its variance, so that peak may lie below the temperature at which the order is lost
changes of that wavevector where m > 0.7: 8.43–9.71 K, [0.0, 0.0, 0.0] to [0.0, 0.0, 0.25]; 12.01–12.89 K, [0.0, 0.0, 0.25] to [0.0, 0.0, 0.0]; 17.1–18.36 K, [0.0, 0.0, 0.0] to [0.0, 0.0, 0.5]; 18.36–20.0 K, [0.0, 0.0, 0.5] to [0.0, 0.0, 0.25]

The lowest order after its own relaxation in r²SCAN+U+D4, polymorph S6
state         atoms  volume (Å³ an atom)  space group  E (eV)        gap (eV)  moments (μB)
lowest order  52     13.511               P1           -89531.14968  3.011     F |m| 0.00 to 0.30 Co |m| 3.00 to 3.19



Our DFT code, the lowest of the runs with spin–orbit coupling, polymorph S6. Fully relativistic potentials give this energy a zero of its own.
r²SCAN+U gives a shell that isn't half full too little orbital moment, in an f shell by several times, so its orbital and total moments here are unreliable
Magnetization: |M| = 0.0015 μB,  M = (-0.0000, +0.0015, -0.0000) μB
E sigma→0 (E₀):  -89511.574761 eV
--- Hubbard shell moments (per corrected site; Tr N in electrons; μ in μ_B) ---
  shell 0 (Co): Tr N=6.6248  μ_S=(+2.3450, +0.0001, +2.3453)  μ_L=(+0.0485, +0.0008, +0.0525)  μ=(+2.3934, +0.0009, +2.3979)
  shell 1 (Co): Tr N=6.6033  μ_S=(+2.3526, +0.0001, +2.3522)  μ_L=(+0.0471, +0.0005, +0.0405)  μ=(+2.3997, +0.0006, +2.3927)
  shell 2 (Co): Tr N=6.6789  μ_S=(-2.3064, -0.0002, -2.3067)  μ_L=(-0.0443, -0.0059, -0.0490)  μ=(-2.3507, -0.0061, -2.3557)
  shell 3 (Co): Tr N=6.6057  μ_S=(-2.3531, -0.0002, -2.3531)  μ_L=(-0.0576, -0.0086, -0.0470)  μ=(-2.4107, -0.0088, -2.4001)
  shell 4 (Co): Tr N=6.6034  μ_S=(-2.3525, +0.0001, -2.3521)  μ_L=(-0.0463, +0.0022, -0.0402)  μ=(-2.3987, +0.0023, -2.3923)
  (the other shells' lines are left out)

Our DFT code, high-frequency dielectric tensor by linear response in HSE06, polymorph S6, and the hybrid's share of exact exchange
  2.554    0.005   -0.009
  0.005    2.572    0.006
 -0.009    0.006    2.502
3 / trace = 3 / 7.628 = 0.393

On the structure relaxed in r2SCAN+EpsX+D4, polymorph S6 (52 atoms, P1, 13.253 Å³ an atom). The gaps are between the points of a coarse k-mesh, and so are upper limits
method and order                E (eV)        gap (eV)  net moment (μB)  moments (μB)
r2SCAN+EpsX+D4, lowest order    -89491.12828  7.517     0.0              F |m| 0.00 to 0.28 Co |m| 3.13 to 3.33
r2SCAN+EpsX+D4, parallel spins  -89490.53687  6.688     40.0             F |m| 0.00 to 0.28 Co |m| 3.14 to 3.35
HSE06+D4, lowest order          -89400.26865  3.506     0.0              F |m| 0.00 to 0.32 Co |m| 2.98 to 3.17

The lowest order's own cell after that relaxation, and its moments over 0.3 μB, polymorph S6
a =   5.2865   0.0005   0.0013  (Å; length 5.286)
b =  -0.0018   9.6713  -0.0117  (Å; length 9.671)
c =  -1.9365  -2.3467  13.4819  (Å; length 13.821)
element  fractional position   moment (μB)
Co       0.0508 0.9784 0.6516  +3.31
Co       0.6595 0.2876 0.9084  +3.31
Co       0.7785 0.6711 0.4514  -3.13
Co       0.5452 0.2216 0.6414  -3.33
Co       0.1596 0.5378 0.9091  -3.31
Co       0.0454 0.4740 0.6417  +3.33
Co       0.6679 0.7889 0.9141  +3.30
Co       0.2797 0.9306 0.4523  +3.13
Co       0.5511 0.7218 0.6513  -3.31
Co       0.1684 0.0403 0.9149  -3.30

### Limits

An order is the lowest only among the collinear ones that were tried, and on the one state of the open shells that they started from. Any temperature is for classical spins with fitted couplings. For an open f shell that isn't half filled, those leave out the shell's large anisotropy, and the temperature is no prediction.

## Thermal expansion and heat capacity of polymorph S6

The phonons here are calculated in the learned interatomic potential that was used for the structure search.

A harmonic crystal doesn't expand. A real one does because its frequencies change with strain, so that straining it can lower the phonons' free energy at the cost of some elastic energy. Two routes are taken. The first expands to first order about the static structure, which gives every direction. The second finds the least of the free energy over several volumes, which also gives the bulk modulus against temperature, but it keeps the static shape of the cell at each volume. Neither includes the change of frequency that the phonons' own amplitudes bring.

### Polymorph S6

The structure (P1, 52 atoms) was taken from DFT and relaxed again in the learned potential, since phonons need a structure at rest in the forces that are used. Its volume went from 13.083 to 13.342 Å³ per atom, a change of 2.0%, and the furthest that an atom moved within the cell was 0.142 Å. The conventional cell is then a = 5.286, b = 9.664 and c = 13.919 Å, with α = 99.7°, β = 98.0° and γ = 90.0°.

The force constants come from moving each of the 52 atoms of the primitive cell by ±0.02 Å along three axes, in a supercell of 2808 atoms. On a mesh of 12×6×4 wave vectors, which avoids Γ, the frequencies reach 24.81 THz and average 9.23 THz. The lowest is 0.21 THz, so none is imaginary.

The mesh's modes are spread as follows, per atom of the crystal. Each mode is divided among the elements by their shares of its kinetic energy.

| Frequency (THz) | All | F | V | Co |
| --- | --- | --- | --- | --- |
| 0.00 to 0.83 | 0.0115 | 0.0063 | 0.0011 | 0.0041 |
| 0.83 to 1.65 | 0.0908 | 0.0585 | 0.0171 | 0.0152 |
| 1.65 to 2.48 | 0.1241 | 0.0847 | 0.0063 | 0.0330 |
| 2.48 to 3.31 | 0.1587 | 0.1149 | 0.0051 | 0.0387 |
| 3.31 to 4.14 | 0.1850 | 0.1413 | 0.0034 | 0.0402 |
| 4.14 to 4.96 | 0.1923 | 0.1468 | 0.0021 | 0.0434 |
| 4.96 to 5.79 | 0.2022 | 0.1552 | 0.0027 | 0.0442 |
| 5.79 to 6.62 | 0.2274 | 0.1759 | 0.0051 | 0.0464 |
| 6.62 to 7.44 | 0.1860 | 0.1509 | 0.0023 | 0.0328 |
| 7.44 to 8.27 | 0.1457 | 0.1222 | 0.0036 | 0.0199 |
| 8.27 to 9.10 | 0.1478 | 0.1213 | 0.0061 | 0.0204 |
| 9.10 to 9.92 | 0.2365 | 0.1957 | 0.0148 | 0.0259 |
| 9.92 to 10.75 | 0.1481 | 0.1145 | 0.0029 | 0.0307 |
| 10.75 to 11.58 | 0.1038 | 0.0690 | 0.0017 | 0.0330 |
| 11.58 to 12.41 | 0.1031 | 0.0578 | 0.0004 | 0.0449 |
| 12.41 to 13.23 | 0.0808 | 0.0537 | 0.0001 | 0.0270 |
| 13.23 to 14.06 | 0.0793 | 0.0669 | 0.0002 | 0.0122 |
| 14.06 to 14.89 | 0.0726 | 0.0623 | 0.0000 | 0.0103 |
| 14.89 to 15.71 | 0.0829 | 0.0685 | 0.0002 | 0.0143 |
| 15.71 to 16.54 | 0.0546 | 0.0429 | 0.0001 | 0.0117 |
| 16.54 to 17.37 | 0.0323 | 0.0268 | 0.0000 | 0.0055 |
| 17.37 to 18.19 | 0.0459 | 0.0409 | 0.0000 | 0.0050 |
| 18.19 to 19.02 | 0.0588 | 0.0536 | 0.0000 | 0.0052 |
| 19.02 to 19.85 | 0.0278 | 0.0252 | 0.0000 | 0.0025 |
| 19.85 to 20.68 | 0.0096 | 0.0092 | 0.0000 | 0.0004 |
| 20.68 to 21.50 | 0.0385 | 0.0363 | 0.0019 | 0.0002 |
| 21.50 to 22.33 | 0.0385 | 0.0293 | 0.0003 | 0.0089 |
| 22.33 to 23.16 | 0.0027 | 0.0017 | 0.0009 | 0.0000 |
| 23.16 to 23.98 | 0.0771 | 0.0537 | 0.0229 | 0.0004 |
| 23.98 to 24.81 | 0.0357 | 0.0214 | 0.0140 | 0.0003 |

#### Heat capacity and entropy

With x = hν/kT, a mode adds k·x²eˣ/(eˣ − 1)² to the heat capacity, k[x/(eˣ − 1) − ln(1 − e⁻ˣ)] to the entropy, and hν/2 + kT ln(1 − e⁻ˣ) to the free energy. These are averaged over the mesh, and given per atom. The mean square frequency is 117.55 THz², which corresponds to a Debye temperature of (h/k)·√(5⟨ν²⟩/3) = 672 K.

| T (K) | Free energy (meV) | Energy (meV) | Entropy (k) | Cv (k) | Cv (J/(g K)) |
| --- | --- | --- | --- | --- | --- |
| 0 | 57.26 | 57.26 | 0.0000 | 0.0000 | 0.0000 |
| 30 | 57.20 | 57.42 | 0.0857 | 0.1899 | 0.0566 |
| 40 | 57.09 | 57.64 | 0.1574 | 0.3177 | 0.0946 |
| 50 | 56.92 | 57.97 | 0.2432 | 0.4577 | 0.1364 |
| 75 | 56.13 | 59.35 | 0.4972 | 0.8185 | 0.2438 |
| 100 | 54.76 | 61.48 | 0.7792 | 1.1507 | 0.3428 |
| 125 | 52.77 | 64.27 | 1.0675 | 1.4352 | 0.4276 |
| 150 | 50.16 | 67.63 | 1.3508 | 1.6721 | 0.4982 |
| 200 | 43.18 | 75.65 | 1.8839 | 2.0284 | 0.6044 |
| 250 | 34.01 | 84.94 | 2.3643 | 2.2715 | 0.6768 |
| 300 | 22.88 | 95.11 | 2.7943 | 2.4401 | 0.7270 |
| 350 | 9.99 | 105.90 | 3.1799 | 2.5597 | 0.7626 |
| 400 | −4.47 | 117.13 | 3.5277 | 2.6464 | 0.7885 |
| 450 | −20.36 | 128.67 | 3.8433 | 2.7109 | 0.8077 |
| 500 | −37.55 | 140.46 | 4.1316 | 2.7597 | 0.8222 |
| 600 | −75.41 | 164.56 | 4.6412 | 2.8273 | 0.8424 |
| 700 | −117.34 | 189.12 | 5.0805 | 2.8703 | 0.8552 |
| 800 | −162.81 | 213.99 | 5.4658 | 2.8993 | 0.8638 |
| 900 | −211.42 | 239.07 | 5.8085 | 2.9196 | 0.8699 |
| 1000 | −262.82 | 264.29 | 6.1169 | 2.9344 | 0.8743 |

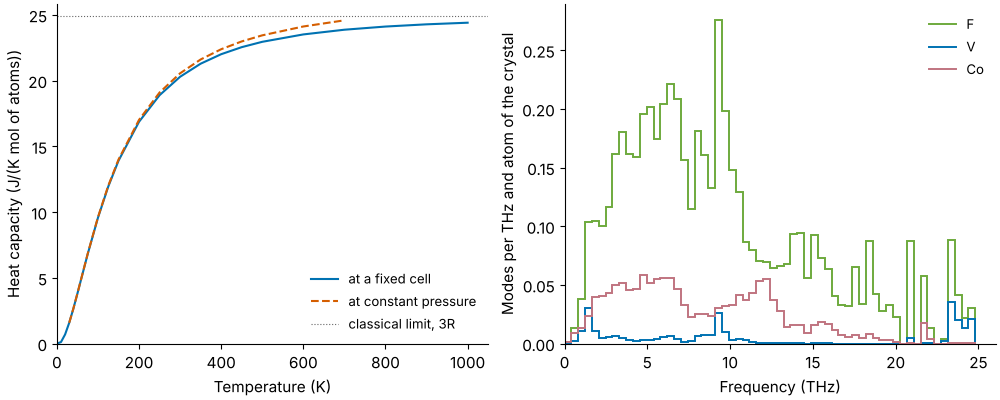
The lattice's heat capacity in S6 (left), and the density of the phonons from which it comes, divided among the elements by their shares of each mode's kinetic energy (right). The curve at constant pressure ends before the strain from warming passes 1.7% in the mean or 3% in one direction.

#### Stiffness

The cell was strained by ±0.6% in each of the six Voigt directions, with shears as engineering strains, and its atoms were relaxed each time. x, y and z are the Cartesian axes in which the conventional cell's unit vectors are a = (1.000, 0.000, 0.000), b = (0.000, 1.000, −0.001), c = (−0.139, −0.168, 0.976). Stresses are in GPa, and positive in tension.

| Strain | xx | yy | zz | yz | xz | xy | Energy (meV/atom) | Largest shift (Å) |
| --- | --- | --- | --- | --- | --- | --- | --- | --- |
| +xx | 0.411 | 0.147 | 0.031 | 0.002 | −0.003 | 0.001 | 0.105 | 0.019 |
| −xx | −0.423 | −0.158 | −0.034 | −0.001 | 0.001 | −0.001 | 0.107 | 0.018 |
| +yy | 0.147 | 0.313 | 0.025 | 0.001 | −0.011 | 0.002 | 0.080 | 0.028 |
| −yy | −0.157 | −0.323 | −0.028 | 0.000 | 0.010 | −0.002 | 0.082 | 0.028 |
| +zz | 0.029 | 0.023 | 0.142 | 0.010 | −0.010 | 0.002 | 0.038 | 0.038 |
| −zz | −0.036 | −0.029 | −0.173 | −0.009 | 0.011 | −0.002 | 0.044 | 0.038 |
| +yz | 0.001 | 0.000 | 0.007 | 0.062 | 0.001 | 0.001 | 0.017 | 0.019 |
| −yz | −0.003 | −0.002 | −0.012 | −0.061 | −0.002 | −0.001 | 0.017 | 0.019 |
| +xz | −0.003 | −0.011 | −0.013 | 0.002 | 0.025 | −0.001 | 0.008 | 0.037 |
| −xz | 0.001 | 0.010 | 0.007 | −0.001 | −0.029 | 0.002 | 0.009 | 0.035 |
| +xy | −0.001 | 0.001 | 0.002 | 0.001 | −0.002 | 0.342 | 0.087 | 0.016 |
| −xy | −0.002 | −0.003 | −0.002 | −0.001 | 0.001 | −0.342 | 0.087 | 0.015 |

Each column of the stiffness is the difference between two such stresses over 0.012. So C₁₁ = (0.411 − (−0.423))/0.012 = 69.5 GPa. Making the matrix symmetric and giving it the relaxed structure's symmetry changes no entry by more than 0.1 GPa.

| C (GPa) | xx | yy | zz | yz | xz | xy |
| --- | --- | --- | --- | --- | --- | --- |
| xx | 69.5 | 25.4 | 5.4 | 0.3 | −0.3 | 0.1 |
| yy | 25.4 | 53.0 | 4.4 | 0.1 | −1.7 | 0.3 |
| zz | 5.4 | 4.4 | 26.3 | 1.6 | −1.7 | 0.4 |
| yz | 0.3 | 0.1 | 1.6 | 10.2 | 0.3 | 0.1 |
| xz | −0.3 | −1.7 | −1.7 | 0.3 | 4.5 | −0.3 |
| xy | 0.1 | 0.3 | 0.4 | 0.1 | −0.3 | 56.9 |

Its least eigenvalue is 4.2 GPa, so it resists every strain. Its inverse is the compliance S, and one over the sum of S's upper left nine entries is the static bulk modulus under even pressure, 17.8 GPa.

#### Grüneisen parameters

The force constants were calculated again in each of the twelve strained cells. A mode with eigenvector e and angular frequency ω then has γᵢ = −⟨e|∂D/∂εᵢ|e⟩/(2ω²) = −∂ln ω/∂εᵢ, where D is the dynamical matrix, and its volume parameter is the mean of γ along x, y and z. The optical modes at Γ are these. Modes within 0.005 THz share their mean. No separate long-range electric term is added to the phonons, so the splitting of longitudinal from transverse optical modes is missing at Γ and rough near it.

| Mode | THz | Mostly | γ xx | γ yy | γ zz | γ volume |
| --- | --- | --- | --- | --- | --- | --- |
| 4 | 1.04 | F 58% | 0.70 | 1.31 | 1.05 | 1.02 |
| 5 | 1.33 | F 55% | 0.72 | 2.00 | 1.66 | 1.46 |
| 6 | 1.35 | F 67% | 1.97 | 3.18 | 4.11 | 3.09 |
| 7 | 1.44 | F 72% | 1.58 | 3.23 | 3.40 | 2.74 |
| 8 | 1.82 | F 64% | 0.48 | 1.71 | 2.14 | 1.44 |
| 9 | 1.88 | F 63% | 0.12 | 1.23 | 0.72 | 0.69 |
| 10 | 1.95 | F 64% | 0.26 | 1.59 | 1.56 | 1.14 |
| 11 | 2.03 | F 93% | 1.49 | 1.56 | 1.59 | 1.55 |
| 12 | 2.23 | F 66% | 0.31 | 3.01 | 2.35 | 1.89 |
| 13 | 2.36 | F 61% | 0.54 | 2.39 | 1.73 | 1.56 |
| 14 | 2.51 | F 59% | 0.75 | 0.52 | 1.31 | 0.86 |
| 15 | 2.65 | F 91% | 0.33 | 1.06 | 0.83 | 0.74 |
| 16 | 2.86 | F 73% | 0.38 | 1.15 | 1.34 | 0.95 |
| 17 | 2.89 | F 81% | 0.53 | 0.90 | 1.52 | 0.98 |
| 18 | 2.96 | F 72% | 0.67 | 1.08 | 2.28 | 1.34 |
| 19 | 3.19 | F 75% | 0.39 | 0.60 | 1.44 | 0.81 |
| 20 | 3.26 | F 87% | 0.38 | 1.05 | 1.34 | 0.92 |
| 21 | 3.28 | F 85% | 1.47 | 1.11 | 2.09 | 1.56 |
| 22 | 3.36 | F 80% | 2.32 | 1.96 | 1.19 | 1.82 |
| 23 | 3.51 | F 84% | 0.68 | 1.39 | 1.63 | 1.23 |
| 24 | 3.59 | F 84% | 2.08 | 1.88 | 0.82 | 1.60 |
| 25 | 3.65 | F 83% | 1.93 | 1.79 | 0.05 | 1.26 |
| 26 | 3.71 | F 80% | 1.28 | 1.50 | 0.64 | 1.14 |
| 27 | 3.75 | F 78% | 1.78 | 1.77 | 0.19 | 1.25 |
| 28 | 3.84 | F 81% | 1.78 | 1.53 | 0.31 | 1.21 |
| 29 | 3.88 | F 73% | 0.51 | 0.60 | 0.80 | 0.64 |
| 30 | 3.92 | F 81% | 2.36 | 2.02 | 0.47 | 1.62 |
| 31 | 4.06 | F 83% | 2.01 | 1.84 | 0.46 | 1.44 |
| 32 | 4.34 | F 81% | 0.40 | 0.83 | 0.82 | 0.68 |
| 33 | 4.47 | F 76% | 0.32 | 0.13 | 0.47 | 0.31 |
| 34 | 4.48 | F 78% | 0.26 | 0.20 | 0.48 | 0.32 |
| 35 | 4.52 | F 73% | 0.04 | 1.19 | 0.40 | 0.55 |
| 36 | 4.57 | F 78% | 0.11 | 0.59 | 0.33 | 0.34 |
| 37 | 4.62 | F 79% | 0.30 | 0.43 | 0.89 | 0.54 |
| 38 | 4.78 | F 69% | 0.15 | 0.91 | 0.88 | 0.65 |
| 39 | 4.85 | F 71% | 0.31 | 0.60 | 0.13 | 0.35 |
| 40 | 5.04 | F 88% | 0.48 | 0.91 | 0.30 | 0.56 |
| 41 | 5.07 | F 90% | −0.46 | 0.59 | 0.33 | 0.15 |
| 42 | 5.13 | F 68% | 0.01 | −0.33 | 0.19 | −0.05 |
| 43 | 5.21 | F 75% | 0.47 | 0.36 | 0.32 | 0.38 |
| 44 | 5.22 | F 77% | 0.33 | 0.45 | 0.53 | 0.44 |
| 45 | 5.31 | F 85% | −0.54 | 0.67 | −0.02 | 0.04 |
| 46 | 5.37 | F 80% | 0.40 | 0.28 | 0.50 | 0.39 |
| 47 | 5.39 | F 79% | −0.11 | 0.29 | 0.08 | 0.08 |
| 48 | 5.59 | F 66% | 0.54 | −0.05 | 0.04 | 0.18 |
| 49 | 5.77 | F 78% | 0.64 | 0.66 | 0.17 | 0.49 |
| 50 | 5.81 | F 83% | −0.44 | 0.56 | 0.10 | 0.07 |
| 51 | 5.85 | F 78% | −0.20 | 0.66 | 0.27 | 0.24 |
| 52 | 5.88 | F 87% | 0.33 | 0.74 | 0.21 | 0.43 |
| 53 | 6.02 | F 77% | −0.39 | 0.26 | 0.11 | −0.01 |
| 54 | 6.05 | F 79% | −0.13 | 0.25 | 0.19 | 0.10 |
| 55 | 6.12 | F 78% | −0.27 | 0.37 | 0.31 | 0.14 |
| 56 | 6.17 | F 84% | 0.55 | 0.71 | −0.08 | 0.40 |
| 57 | 6.23 | F 64% | 0.29 | 0.13 | 0.03 | 0.15 |
| 58 | 6.32 | F 71% | 0.36 | 0.75 | 0.06 | 0.39 |
| 59 | 6.33 | F 75% | −0.03 | 0.52 | 0.18 | 0.23 |
| 60 | 6.38 | F 80% | 0.19 | 0.27 | 0.17 | 0.21 |
| 61 | 6.52 | F 76% | −0.25 | 0.69 | 0.19 | 0.21 |
| 62 | 6.69 | F 67% | −0.29 | 0.11 | 0.15 | −0.01 |
| 63 | 6.73 | F 79% | 0.47 | 0.19 | 0.11 | 0.26 |
| 64 | 6.77 | F 85% | 0.64 | 0.89 | 0.38 | 0.64 |
| 65 | 6.93 | F 80% | 0.26 | 0.55 | 0.14 | 0.32 |
| 66 | 6.97 | F 76% | 0.04 | 0.44 | 0.29 | 0.26 |
| 67 | 7.01 | F 68% | 0.08 | 0.69 | 0.36 | 0.38 |
| 68 | 7.02 | F 82% | 0.44 | 0.35 | 0.24 | 0.34 |
| 69 | 7.06 | F 80% | 0.26 | 1.12 | 0.23 | 0.54 |
| 70 | 7.39 | F 85% | 0.68 | 1.08 | 0.12 | 0.63 |
| 71 | 7.43 | F 79% | 0.59 | 0.68 | 0.22 | 0.50 |
| 72 | 7.50 | F 87% | 0.75 | 0.90 | 0.21 | 0.62 |
| 73 | 7.53 | F 80% | 0.75 | 0.91 | 0.13 | 0.59 |
| 74 | 7.61 | F 75% | 0.38 | 0.16 | 0.23 | 0.26 |
| 75 | 7.72 | F 77% | 0.46 | 0.34 | 0.27 | 0.36 |
| 76 | 7.86 | F 83% | 0.83 | 0.50 | 0.05 | 0.46 |
| 77 | 7.96 | F 79% | 0.38 | 0.39 | 0.19 | 0.32 |
| 78 | 8.07 | F 83% | 0.14 | 0.50 | 0.30 | 0.31 |
| 79 | 8.16 | F 75% | 0.30 | 0.15 | 0.31 | 0.25 |
| 80 | 8.36 | F 86% | 0.42 | 0.25 | 0.24 | 0.30 |
| 81 | 8.40 | F 75% | 0.32 | 0.50 | 0.10 | 0.31 |
| 82 | 8.53 | F 87% | 0.59 | 0.86 | 0.16 | 0.54 |
| 83 | 8.73 | F 88% | −0.25 | −0.03 | 0.15 | −0.04 |
| 84 | 8.77 | F 79% | 0.38 | 0.46 | 0.05 | 0.30 |
| 85 | 8.83 | F 80% | 0.38 | 0.57 | 0.18 | 0.38 |
| 86 | 8.85 | F 79% | −0.14 | 0.50 | 0.02 | 0.13 |
| 87 | 9.07 | F 71% | 0.40 | 0.32 | 0.08 | 0.27 |
| 88 | 9.24 | F 81% | −0.17 | 0.20 | 0.00 | 0.01 |
| 89 | 9.27 | F 82% | 0.12 | 0.28 | 0.02 | 0.14 |
| 90 | 9.34 | F 79% | 0.30 | 0.36 | 0.14 | 0.27 |
| 91 | 9.37 | F 83% | 0.85 | 0.81 | 0.09 | 0.58 |
| 92 | 9.38 | F 95% | 0.85 | 0.81 | 0.09 | 0.58 |
| 93 | 9.41 | F 84% | 0.59 | 0.57 | 0.16 | 0.44 |
| 94 | 9.53 | F 82% | 0.61 | 0.54 | 0.15 | 0.43 |
| 95 | 9.57 | F 76% | 0.19 | 0.39 | 0.09 | 0.22 |
| 96 | 9.58 | F 79% | 0.43 | 0.65 | 0.18 | 0.42 |
| 97 | 9.68 | F 79% | 0.68 | 0.53 | 0.10 | 0.43 |
| 98 | 9.70 | F 82% | 1.10 | 0.78 | 0.18 | 0.69 |
| 99 | 9.86 | F 80% | 0.81 | 0.43 | 0.11 | 0.45 |
| 100 | 10.00 | F 73% | 0.78 | 0.60 | 0.16 | 0.52 |
| 101 | 10.00 | F 72% | 0.57 | 0.43 | 0.15 | 0.39 |
| 102 | 10.10 | F 88% | 0.28 | 0.80 | 0.24 | 0.44 |
| 103 | 10.18 | F 84% | 0.60 | 0.59 | 0.06 | 0.41 |
| 104 | 10.38 | F 72% | 1.03 | 0.76 | 0.20 | 0.66 |
| 105 | 10.40 | F 69% | 0.90 | 0.56 | 0.21 | 0.56 |
| 106 | 10.46 | F 78% | 0.68 | 0.68 | 0.19 | 0.52 |
| 107 | 10.60 | F 74% | 0.45 | 0.39 | 0.28 | 0.37 |
| 108 | 10.63 | F 87% | 0.28 | 0.82 | 0.23 | 0.45 |
| 109 | 10.90 | F 74% | 0.33 | 0.62 | 0.47 | 0.47 |
| 110 | 11.01 | F 81% | 0.33 | 0.21 | 0.42 | 0.32 |
| 111 | 11.04 | F 73% | 0.55 | 0.59 | 0.22 | 0.46 |
| 112 | 11.31 | F 55% | 0.49 | 0.58 | 0.22 | 0.43 |
| 113 | 11.52 | F 66% | 0.85 | 0.43 | 0.13 | 0.47 |
| 114 | 11.67 | F 61% | 0.83 | 0.89 | 0.13 | 0.62 |
| 115 | 11.75 | F 67% | 0.45 | 0.38 | 0.42 | 0.41 |
| 116 | 11.94 | Co 62% | 1.17 | 1.31 | −0.04 | 0.81 |
| 117 | 11.99 | F 57% | 1.45 | 0.74 | 0.10 | 0.76 |
| 118 | 12.16 | F 61% | 0.23 | 0.26 | 0.45 | 0.31 |
| 119 | 12.36 | Co 59% | 1.32 | 1.24 | 0.06 | 0.87 |
| 120 | 12.68 | F 76% | 0.20 | −0.01 | 0.26 | 0.15 |
| 121 | 12.85 | F 50% | 1.15 | 0.82 | 0.04 | 0.67 |
| 122 | 13.21 | F 80% | 0.55 | 0.30 | 0.20 | 0.35 |
| 123 | 13.23 | F 84% | 0.41 | 0.73 | 0.14 | 0.43 |
| 124 | 13.61 | F 86% | 0.08 | 0.31 | 0.24 | 0.21 |
| 125 | 13.72 | F 85% | −0.20 | 0.28 | 0.22 | 0.10 |
| 126 | 14.01 | F 85% | −0.04 | 0.07 | 0.47 | 0.16 |
| 127 | 14.36 | F 87% | −0.22 | 0.04 | 0.46 | 0.09 |
| 128 | 14.49 | F 88% | 0.51 | 0.65 | 0.03 | 0.40 |
| 129 | 14.64 | F 85% | 0.33 | 0.16 | 0.18 | 0.22 |
| 130 | 14.76 | F 87% | 1.18 | 0.57 | 0.13 | 0.63 |
| 131 | 14.84 | F 82% | −0.19 | 0.50 | 0.14 | 0.15 |
| 132 | 15.04 | F 87% | 0.62 | 0.90 | 0.01 | 0.51 |
| 133 | 15.24 | F 85% | 0.10 | 0.11 | 0.23 | 0.15 |
| 134 | 15.61 | F 76% | −0.13 | 0.03 | 0.44 | 0.11 |
| 135 | 15.71 | F 91% | −0.07 | 0.03 | 0.26 | 0.07 |
| 136 | 16.08 | F 80% | 0.60 | 0.34 | 0.01 | 0.32 |
| 137 | 16.15 | F 82% | 0.06 | 0.05 | 0.29 | 0.13 |
| 138 | 16.23 | F 79% | 0.00 | 0.71 | 0.08 | 0.26 |
| 139 | 17.35 | F 82% | 0.48 | 0.15 | 0.12 | 0.25 |
| 140 | 17.44 | F 76% | −0.16 | −0.07 | 0.36 | 0.04 |
| 141 | 17.51 | F 93% | 0.59 | 0.40 | 0.09 | 0.36 |
| 142 | 18.57 | F 97% | 0.32 | 0.28 | 0.05 | 0.22 |
| 143 | 18.60 | F 90% | 0.45 | 0.23 | 0.04 | 0.24 |
| 144 | 19.40 | F 88% | 0.28 | 0.06 | 0.05 | 0.13 |
| 145 | 19.41 | F 89% | 0.27 | 0.05 | 0.08 | 0.13 |
| 146 | 19.96 | F 98% | 0.16 | 0.10 | 0.09 | 0.12 |
| 147 | 20.81 | F 95% | 0.01 | 0.02 | 0.01 | 0.01 |
| 148 | 20.91 | F 95% | 0.04 | 0.04 | 0.11 | 0.07 |
| 149 | 21.72 | F 77% | 0.14 | 0.08 | 0.10 | 0.11 |
| 150 | 22.09 | F 76% | 0.15 | 0.08 | 0.16 | 0.13 |
| 151 | 23.04 | F 64% | −0.04 | −0.11 | 0.06 | −0.03 |
| 152 | 23.23 | F 67% | −0.03 | 0.01 | 0.11 | 0.03 |
| 153 | 23.45 | F 71% | −0.01 | 0.02 | 0.09 | 0.03 |
| 154 | 23.55 | F 68% | −0.03 | 0.03 | 0.09 | 0.03 |
| 155 | 23.85 | F 72% | 0.02 | 0.03 | 0.08 | 0.04 |
| 156 | 24.82 | F 56% | 0.06 | 0.07 | 0.01 | 0.05 |

Over the whole mesh, with the branches numbered by frequency at each wave vector:

| Branch | Range (THz) | Mean γ | Its standard deviation | Heat capacity at 300 K (k) | Mostly |
| --- | --- | --- | --- | --- | --- |
| 1 | 0.21 to 1.28 | 2.88 | 1.20 | 0.998 | F 60% |
| 2 | 0.29 to 1.39 | 2.60 | 1.37 | 0.997 | F 64% |
| 3 | 0.61 to 1.49 | 2.16 | 0.53 | 0.996 | F 66% |
| 4 | 1.02 to 1.60 | 1.82 | 0.47 | 0.996 | F 65% |
| 5 | 1.13 to 1.90 | 1.40 | 0.61 | 0.995 | F 62% |
| 6 | 1.38 to 1.93 | 1.41 | 0.57 | 0.994 | F 65% |
| 7 | 1.44 to 2.03 | 1.39 | 0.39 | 0.993 | F 64% |
| 8 | 1.69 to 2.12 | 1.44 | 0.22 | 0.992 | F 66% |
| 9 | 1.89 to 2.21 | 1.48 | 0.29 | 0.991 | F 70% |
| 10 | 1.97 to 2.31 | 1.59 | 0.28 | 0.990 | F 70% |
| 11 | 2.02 to 2.48 | 1.25 | 0.35 | 0.989 | F 76% |
| 12 | 2.22 to 2.63 | 1.29 | 0.31 | 0.987 | F 73% |
| 13 | 2.35 to 2.87 | 1.19 | 0.23 | 0.986 | F 62% |
| 14 | 2.51 to 2.93 | 1.05 | 0.19 | 0.984 | F 64% |
| 15 | 2.59 to 3.03 | 0.88 | 0.25 | 0.983 | F 74% |
| 16 | 2.70 to 3.12 | 0.83 | 0.21 | 0.982 | F 75% |
| 17 | 2.83 to 3.17 | 0.89 | 0.25 | 0.981 | F 72% |
| 18 | 2.94 to 3.27 | 0.80 | 0.18 | 0.980 | F 75% |
| 19 | 3.03 to 3.33 | 0.88 | 0.22 | 0.979 | F 74% |
| 20 | 3.10 to 3.43 | 0.74 | 0.21 | 0.977 | F 74% |
| 21 | 3.18 to 3.48 | 0.93 | 0.19 | 0.977 | F 75% |
| 22 | 3.25 to 3.54 | 1.04 | 0.26 | 0.975 | F 77% |
| 23 | 3.33 to 3.65 | 1.08 | 0.18 | 0.974 | F 78% |
| 24 | 3.40 to 3.72 | 1.10 | 0.21 | 0.973 | F 76% |
| 25 | 3.44 to 3.90 | 1.02 | 0.27 | 0.971 | F 75% |
| 26 | 3.55 to 3.96 | 0.92 | 0.27 | 0.970 | F 76% |
| 27 | 3.63 to 4.02 | 0.87 | 0.23 | 0.969 | F 74% |
| 28 | 3.69 to 4.06 | 0.95 | 0.23 | 0.968 | F 77% |
| 29 | 3.81 to 4.18 | 0.91 | 0.33 | 0.966 | F 76% |
| 30 | 3.89 to 4.24 | 1.01 | 0.47 | 0.965 | F 78% |
| 31 | 4.04 to 4.33 | 0.91 | 0.31 | 0.963 | F 79% |
| 32 | 4.12 to 4.42 | 0.70 | 0.15 | 0.961 | F 79% |
| 33 | 4.31 to 4.51 | 0.52 | 0.14 | 0.959 | F 76% |
| 34 | 4.36 to 4.57 | 0.50 | 0.11 | 0.958 | F 77% |
| 35 | 4.52 to 4.65 | 0.50 | 0.16 | 0.956 | F 74% |
| 36 | 4.56 to 4.73 | 0.48 | 0.08 | 0.955 | F 74% |
| 37 | 4.62 to 4.82 | 0.47 | 0.08 | 0.953 | F 78% |
| 38 | 4.75 to 4.86 | 0.51 | 0.12 | 0.952 | F 75% |
| 39 | 4.81 to 4.92 | 0.48 | 0.09 | 0.951 | F 79% |
| 40 | 4.89 to 5.03 | 0.46 | 0.09 | 0.949 | F 78% |
| 41 | 4.98 to 5.11 | 0.40 | 0.10 | 0.947 | F 81% |
| 42 | 5.02 to 5.17 | 0.31 | 0.12 | 0.946 | F 77% |
| 43 | 5.16 to 5.24 | 0.29 | 0.07 | 0.944 | F 78% |
| 44 | 5.21 to 5.33 | 0.33 | 0.11 | 0.943 | F 79% |
| 45 | 5.27 to 5.43 | 0.27 | 0.12 | 0.941 | F 78% |
| 46 | 5.33 to 5.48 | 0.27 | 0.09 | 0.940 | F 78% |
| 47 | 5.41 to 5.57 | 0.22 | 0.11 | 0.938 | F 75% |
| 48 | 5.46 to 5.66 | 0.20 | 0.09 | 0.936 | F 74% |
| 49 | 5.54 to 5.75 | 0.20 | 0.06 | 0.935 | F 73% |
| 50 | 5.62 to 5.88 | 0.20 | 0.08 | 0.933 | F 75% |
| 51 | 5.69 to 5.93 | 0.20 | 0.10 | 0.931 | F 78% |
| 52 | 5.79 to 5.97 | 0.27 | 0.10 | 0.930 | F 77% |
| 53 | 5.87 to 6.02 | 0.26 | 0.09 | 0.928 | F 76% |
| 54 | 5.94 to 6.11 | 0.31 | 0.11 | 0.926 | F 74% |
| 55 | 6.00 to 6.16 | 0.26 | 0.07 | 0.924 | F 76% |
| 56 | 6.13 to 6.22 | 0.22 | 0.09 | 0.922 | F 79% |
| 57 | 6.19 to 6.26 | 0.20 | 0.07 | 0.921 | F 77% |
| 58 | 6.24 to 6.33 | 0.24 | 0.08 | 0.920 | F 78% |
| 59 | 6.30 to 6.40 | 0.27 | 0.07 | 0.919 | F 77% |
| 60 | 6.33 to 6.49 | 0.27 | 0.09 | 0.917 | F 78% |
| 61 | 6.42 to 6.61 | 0.31 | 0.07 | 0.915 | F 78% |
| 62 | 6.49 to 6.69 | 0.33 | 0.07 | 0.913 | F 78% |
| 63 | 6.59 to 6.76 | 0.33 | 0.09 | 0.911 | F 81% |
| 64 | 6.65 to 6.81 | 0.32 | 0.07 | 0.909 | F 79% |
| 65 | 6.72 to 6.92 | 0.29 | 0.07 | 0.907 | F 80% |
| 66 | 6.79 to 6.97 | 0.27 | 0.05 | 0.905 | F 82% |
| 67 | 6.90 to 7.02 | 0.32 | 0.09 | 0.903 | F 81% |
| 68 | 6.93 to 7.12 | 0.42 | 0.08 | 0.901 | F 82% |
| 69 | 7.05 to 7.29 | 0.31 | 0.06 | 0.898 | F 81% |
| 70 | 7.14 to 7.42 | 0.41 | 0.08 | 0.895 | F 81% |
| 71 | 7.23 to 7.46 | 0.44 | 0.10 | 0.892 | F 81% |
| 72 | 7.27 to 7.52 | 0.58 | 0.16 | 0.890 | F 85% |
| 73 | 7.41 to 7.62 | 0.48 | 0.08 | 0.888 | F 83% |
| 74 | 7.49 to 7.76 | 0.48 | 0.08 | 0.884 | F 82% |
| 75 | 7.68 to 7.94 | 0.44 | 0.13 | 0.879 | F 83% |
| 76 | 7.85 to 7.99 | 0.37 | 0.10 | 0.876 | F 85% |
| 77 | 7.94 to 8.08 | 0.44 | 0.09 | 0.874 | F 84% |
| 78 | 8.00 to 8.14 | 0.37 | 0.08 | 0.872 | F 86% |
| 79 | 8.16 to 8.28 | 0.43 | 0.13 | 0.868 | F 83% |
| 80 | 8.19 to 8.36 | 0.42 | 0.12 | 0.866 | F 84% |
| 81 | 8.27 to 8.48 | 0.45 | 0.09 | 0.863 | F 83% |
| 82 | 8.32 to 8.58 | 0.47 | 0.08 | 0.860 | F 84% |
| 83 | 8.50 to 8.72 | 0.48 | 0.10 | 0.856 | F 83% |
| 84 | 8.61 to 8.83 | 0.51 | 0.12 | 0.853 | F 84% |
| 85 | 8.70 to 8.99 | 0.46 | 0.21 | 0.850 | F 82% |
| 86 | 8.82 to 9.05 | 0.43 | 0.14 | 0.846 | F 80% |
| 87 | 8.97 to 9.14 | 0.39 | 0.10 | 0.842 | F 79% |
| 88 | 9.01 to 9.25 | 0.34 | 0.12 | 0.839 | F 80% |
| 89 | 9.14 to 9.32 | 0.29 | 0.12 | 0.836 | F 81% |
| 90 | 9.17 to 9.36 | 0.33 | 0.12 | 0.835 | F 82% |
| 91 | 9.29 to 9.39 | 0.28 | 0.07 | 0.833 | F 84% |
| 92 | 9.34 to 9.44 | 0.29 | 0.07 | 0.832 | F 84% |
| 93 | 9.38 to 9.47 | 0.28 | 0.06 | 0.830 | F 85% |
| 94 | 9.42 to 9.54 | 0.31 | 0.09 | 0.829 | F 85% |
| 95 | 9.49 to 9.61 | 0.32 | 0.09 | 0.827 | F 81% |
| 96 | 9.55 to 9.67 | 0.38 | 0.08 | 0.824 | F 81% |
| 97 | 9.65 to 9.80 | 0.42 | 0.06 | 0.821 | F 82% |
| 98 | 9.72 to 9.84 | 0.41 | 0.10 | 0.819 | F 84% |
| 99 | 9.79 to 9.94 | 0.31 | 0.08 | 0.816 | F 84% |
| 100 | 9.89 to 10.02 | 0.32 | 0.06 | 0.813 | F 85% |
| 101 | 9.97 to 10.20 | 0.38 | 0.08 | 0.809 | F 82% |
| 102 | 10.08 to 10.28 | 0.38 | 0.06 | 0.805 | F 79% |
| 103 | 10.19 to 10.38 | 0.39 | 0.07 | 0.803 | F 79% |
| 104 | 10.23 to 10.42 | 0.37 | 0.09 | 0.800 | F 75% |
| 105 | 10.37 to 10.56 | 0.39 | 0.11 | 0.796 | F 75% |
| 106 | 10.50 to 10.71 | 0.41 | 0.12 | 0.792 | F 72% |
| 107 | 10.58 to 10.90 | 0.44 | 0.12 | 0.787 | F 72% |
| 108 | 10.66 to 10.97 | 0.43 | 0.13 | 0.783 | F 71% |
| 109 | 10.89 to 11.17 | 0.49 | 0.14 | 0.776 | F 66% |
| 110 | 10.99 to 11.26 | 0.49 | 0.11 | 0.773 | F 67% |
| 111 | 11.04 to 11.53 | 0.52 | 0.10 | 0.766 | F 66% |
| 112 | 11.31 to 11.71 | 0.55 | 0.15 | 0.762 | F 63% |
| 113 | 11.46 to 11.91 | 0.58 | 0.15 | 0.755 | F 59% |
| 114 | 11.61 to 12.01 | 0.63 | 0.12 | 0.749 | F 57% |
| 115 | 11.76 to 12.24 | 0.70 | 0.10 | 0.744 | F 54% |
| 116 | 11.91 to 12.30 | 0.77 | 0.10 | 0.739 | F 51% |
| 117 | 12.00 to 12.45 | 0.58 | 0.11 | 0.735 | F 61% |
| 118 | 12.18 to 12.50 | 0.64 | 0.10 | 0.729 | F 61% |
| 119 | 12.34 to 12.84 | 0.54 | 0.14 | 0.722 | F 62% |
| 120 | 12.55 to 12.96 | 0.53 | 0.14 | 0.715 | F 63% |
| 121 | 12.66 to 13.16 | 0.49 | 0.11 | 0.708 | F 64% |
| 122 | 13.00 to 13.27 | 0.36 | 0.07 | 0.700 | F 76% |
| 123 | 13.22 to 13.70 | 0.37 | 0.07 | 0.692 | F 83% |
| 124 | 13.34 to 13.77 | 0.26 | 0.10 | 0.684 | F 85% |
| 125 | 13.59 to 13.91 | 0.19 | 0.12 | 0.678 | F 85% |
| 126 | 13.78 to 14.06 | 0.21 | 0.11 | 0.672 | F 86% |
| 127 | 14.06 to 14.37 | 0.27 | 0.13 | 0.663 | F 85% |
| 128 | 14.22 to 14.51 | 0.26 | 0.07 | 0.656 | F 86% |
| 129 | 14.38 to 14.77 | 0.42 | 0.13 | 0.649 | F 87% |
| 130 | 14.52 to 14.98 | 0.54 | 0.17 | 0.639 | F 86% |
| 131 | 14.85 to 15.10 | 0.30 | 0.13 | 0.634 | F 85% |
| 132 | 14.97 to 15.27 | 0.17 | 0.08 | 0.627 | F 85% |
| 133 | 15.24 to 15.52 | 0.14 | 0.05 | 0.618 | F 82% |
| 134 | 15.48 to 15.66 | 0.10 | 0.02 | 0.610 | F 77% |
| 135 | 15.66 to 16.07 | 0.19 | 0.06 | 0.601 | F 80% |
| 136 | 15.79 to 16.20 | 0.26 | 0.03 | 0.593 | F 78% |
| 137 | 16.16 to 16.60 | 0.12 | 0.07 | 0.580 | F 76% |
| 138 | 16.32 to 17.04 | 0.21 | 0.09 | 0.567 | F 83% |
| 139 | 17.14 to 17.68 | 0.24 | 0.08 | 0.546 | F 89% |
| 140 | 17.31 to 17.79 | 0.25 | 0.05 | 0.540 | F 89% |
| 141 | 17.48 to 18.18 | 0.20 | 0.07 | 0.525 | F 87% |
| 142 | 18.21 to 18.55 | 0.19 | 0.06 | 0.509 | F 91% |
| 143 | 18.37 to 18.66 | 0.20 | 0.06 | 0.505 | F 93% |
| 144 | 18.43 to 19.27 | 0.13 | 0.05 | 0.496 | F 90% |
| 145 | 18.96 to 19.72 | 0.09 | 0.02 | 0.476 | F 91% |
| 146 | 19.29 to 19.95 | 0.12 | 0.01 | 0.462 | F 93% |
| 147 | 20.71 to 20.82 | 0.00 | 0.01 | 0.429 | F 94% |
| 148 | 20.83 to 20.93 | 0.06 | 0.01 | 0.425 | F 95% |
| 149 | 21.72 to 21.79 | 0.10 | 0.00 | 0.397 | F 77% |
| 150 | 21.80 to 22.12 | 0.12 | 0.01 | 0.393 | F 76% |
| 151 | 23.08 to 23.31 | 0.00 | 0.01 | 0.353 | F 70% |
| 152 | 23.25 to 23.44 | 0.03 | 0.02 | 0.348 | F 72% |
| 153 | 23.41 to 23.66 | 0.02 | 0.01 | 0.345 | F 70% |
| 154 | 23.57 to 24.03 | 0.05 | 0.01 | 0.338 | F 66% |
| 155 | 23.85 to 24.45 | 0.05 | 0.02 | 0.326 | F 63% |
| 156 | 24.39 to 24.81 | 0.06 | 0.02 | 0.315 | F 59% |

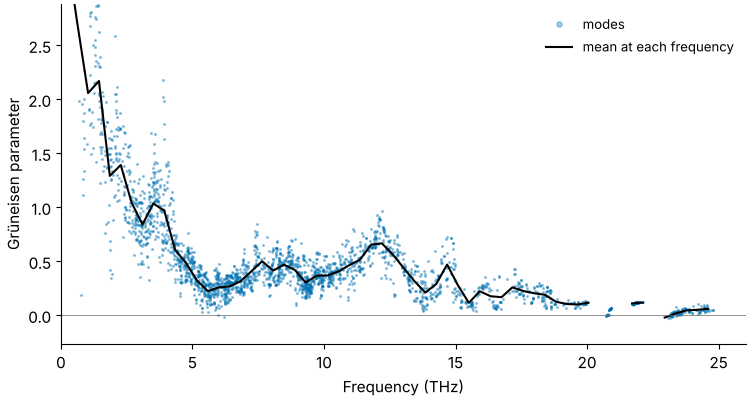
The volume Grüneisen parameters of 2,500 modes of S6 picked at random from the mesh, of which 16 lie outside the plot. A positive one softens as the crystal swells. Modes with a negative one hold 0.5% of the heat capacity at 300 K.

#### Expansion to first order

Warming at a fixed cell builds up a thermal pressure, positive in compression, whose slope with temperature is Σ c·γᵢ/V over the modes, where c is a mode's heat capacity. Letting the cell yield turns that into α = S·Σ c·γ/V. At 300 K, Cv = 2.4401 k per atom and V = 13.342 Å³ per atom, so Cv/V = 2.5250 MPa/K.

| Direction | γ, weighted by heat capacity | Thermal pressure's slope (MPa/K) | α (10⁻⁶/K) |
| --- | --- | --- | --- |
| xx | 0.522 | 1.317 | 5.54 |
| yy | 0.698 | 1.763 | 27.79 |
| zz | 0.492 | 1.243 | 43.01 |
| yz | 0.030 | 0.077 | −0.14 |
| xz | −0.010 | −0.024 | 22.49 |
| xy | 0.014 | 0.036 | 0.30 |

The first three add up to a volume coefficient of 76.3×10⁻⁶/K, and the shears are engineering strains. The tensor's principal values are 2.4, 27.8, 46.1×10⁻⁶/K. Zero-point motion alone swells the static cell by 1.10% in volume. The heat capacity at constant pressure adds T·V·α·C·α, which is 0.0317 k per atom at 300 K.

| T (K) | γ = αBV/Cv | α along a (10⁻⁶/K) | along b | along c | α volume | Volume over the static one (%) | Cp (J/(K mol of atoms)) |
| --- | --- | --- | --- | --- | --- | --- | --- |
| 30 | 1.737 | −0.23 | 5.74 | 11.98 | 19.20 | 1.120 | 1.580 |
| 40 | 1.450 | −0.10 | 8.16 | 16.40 | 26.81 | 1.144 | 2.646 |
| 50 | 1.244 | 0.13 | 10.25 | 19.93 | 33.15 | 1.174 | 3.814 |
| 75 | 0.941 | 0.87 | 14.53 | 25.92 | 44.85 | 1.272 | 6.828 |
| 100 | 0.791 | 1.70 | 17.85 | 29.58 | 53.00 | 1.395 | 9.610 |
| 125 | 0.707 | 2.52 | 20.43 | 32.06 | 59.05 | 1.535 | 11.998 |
| 150 | 0.654 | 3.24 | 22.42 | 33.87 | 63.64 | 1.689 | 13.993 |
| 200 | 0.592 | 4.34 | 25.11 | 36.31 | 69.94 | 2.024 | 17.012 |
| 250 | 0.558 | 5.06 | 26.75 | 37.82 | 73.83 | 2.384 | 19.091 |
| 300 | 0.537 | 5.54 | 27.79 | 38.82 | 76.34 | 2.760 | 20.552 |
| 350 | 0.524 | 5.87 | 28.48 | 39.50 | 78.04 | 3.147 | 21.604 |
| 400 | 0.514 | 6.10 | 28.96 | 39.98 | 79.22 | 3.540 | 22.382 |
| 450 | 0.507 | 6.26 | 29.31 | 40.33 | 80.08 | 3.938 | 22.975 |
| 500 | 0.502 | 6.39 | 29.56 | 40.60 | 80.71 | 4.340 | 23.438 |
| 600 | 0.496 | 6.55 | 29.90 | 40.96 | 81.57 | 5.152 | 24.111 |
| 700 | 0.491 | 6.66 | 30.11 | 41.18 | 82.11 | 5.971 | 24.579 |

Under 30 K the mesh is too coarse for the few modes that count. By 800 K the strain from warming has passed 1.7% in the mean or 3% in one direction, and a theory of first order gives no value.

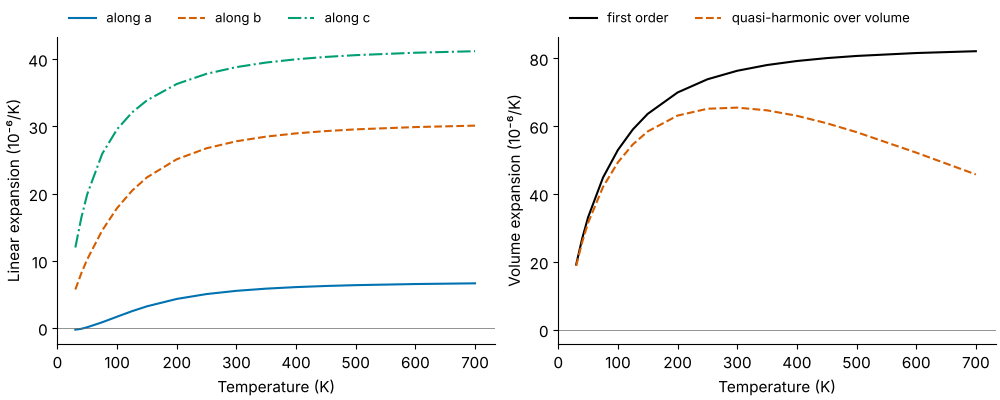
The coefficients of thermal expansion of S6, along the conventional cell's axes to first order (left) and of its volume (right). The first-order curves end before the strain from warming passes 1.7% in the mean or 3% in one direction. The quasi-harmonic curve ends where its least free energy leaves the volumes in the fit, or at 1,000 K.

#### The quasi-harmonic approximation over volume

At each of these volumes the cell's shape and the atoms were relaxed in the static potential, and the phonons were calculated again. Energies are in meV per atom, the static one being measured from the static minimum.

| Change (%) | Volume (Å³/atom) | Static energy | Static pressure (GPa) | Lowest mode (THz) | Mean (THz) | Phonons' free energy at 0 K | 300 K | 600 K | 900 K | In the fit |
| --- | --- | --- | --- | --- | --- | --- | --- | --- | --- | --- |
| −3.5 | 12.875 | 1.09 | 0.813 | 0.26 | 9.339 | 57.94 | 24.43 | −72.54 | −207.18 | yes |
| −2.0 | 13.076 | 0.33 | 0.418 | 0.25 | 9.289 | 57.62 | 23.73 | −73.83 | −209.09 | yes |
| −1.0 | 13.209 | 0.08 | 0.194 | 0.24 | 9.258 | 57.43 | 23.29 | −74.64 | −210.29 | yes |
| 0.0 | 13.342 | 0.00 | 0.000 | 0.21 | 9.231 | 57.26 | 22.88 | −75.41 | −211.42 | yes |
| 1.0 | 13.476 | 0.07 | −0.160 | 0.20 | 9.206 | 57.11 | 22.48 | −76.15 | −212.51 | yes |
| 2.0 | 13.609 | 0.26 | −0.286 | 0.16 | 9.186 | 56.99 | 22.14 | −76.78 | −213.45 | yes |
| 3.5 | 13.809 | 0.70 | −0.411 | 0.13 | 9.164 | 56.85 | 21.73 | −77.57 | −214.61 | yes |
| 5.0 | 14.010 | 1.22 | −0.454 | 0.14 | 9.154 | 56.79 | 21.53 | −77.95 | −215.19 | yes |
| 7.0 | 14.276 | 2.00 | −0.469 | 0.11i | 9.149 | 56.76 | 21.44 | −78.09 | −215.36 | no |
| 9.5 | 14.610 | 2.47 | −0.266 | 0.13 | 9.177 | 56.93 | 21.78 | −77.51 | −214.54 | no |

Modes that are imaginary or under 0.1 THz are left out of the sums, and take their entropy with them. So the fit uses the longest run of volumes round the static one in which a real lowest mode keeps a third of its frequency, the share that is left out changes by under 0.05%, the cell relaxed, and the results lie on smooth curves.

The static energy is fitted by a third-order Birch–Murnaghan curve, which gives the calculated pressures within 0.04 GPa, and the phonons' free energy by a parabola, which misses it at 300 K by at most 0.051 meV per atom. Their sum F is least at the equilibrium volume. There B = V·∂²F/∂V², α = (∂s/∂V)/B with s the entropy, and Cp = Cv + T·V·B·α².

| T (K) | Volume (Å³/atom) | B (GPa) | α volume (10⁻⁶/K) | The same to first order | Cp (J/(K mol of atoms)) |
| --- | --- | --- | --- | --- | --- |
| 0 | 13.4754 | 16.5 | 0.0 | 0.0 | 0.000 |
| 50 | 13.4853 | 16.3 | 31.5 | 33.1 | 3.853 |
| 75 | 13.4978 | 16.0 | 42.1 | 44.9 | 6.866 |
| 100 | 13.5133 | 15.8 | 49.4 | 53.0 | 9.644 |
| 125 | 13.5309 | 15.6 | 54.6 | 59.0 | 12.027 |
| 150 | 13.5502 | 15.4 | 58.5 | 63.6 | 14.013 |
| 200 | 13.5916 | 14.9 | 63.1 | 69.9 | 17.006 |
| 250 | 13.6353 | 14.5 | 65.1 | 73.8 | 19.052 |
| 300 | 13.6801 | 14.2 | 65.5 | 76.3 | 20.473 |
| 350 | 13.7246 | 13.9 | 64.7 | 78.0 | 21.481 |
| 400 | 13.7685 | 13.7 | 63.1 | 79.2 | 22.211 |
| 450 | 13.8113 | 13.6 | 60.9 | 80.1 | 22.751 |
| 500 | 13.8524 | 13.5 | 58.2 | 80.7 | 23.157 |
| 600 | 13.9293 | 13.6 | 52.2 | 81.6 | 23.709 |
| 700 | 13.9979 | 13.9 | 45.8 | 82.1 | 24.049 |

By 800 K the least free energy has left the volumes in the fit, and no value is given.

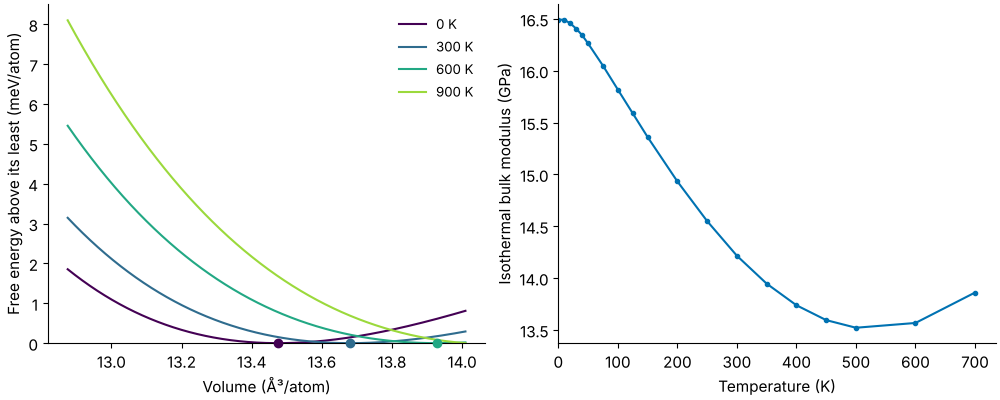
The fitted quasi-harmonic free energy of S6 against volume, each curve measured from its own lowest value, with a dot on each minimum that lies inside the range (left). The bulk modulus is the curvature at the minimum (right).

#### Error bars

The first-order calculation was repeated with a supercell of 1352 atoms, a mesh of 8×4×4 and strains of ±1.0%. Its lowest mode is 0.31 THz. At 300 K the two runs give the following.

| Run | α along a (10⁻⁶/K) | along b | along c | α volume | γ = αBV/Cv | Static B (GPa) | Cp (J/(K mol of atoms)) | Entropy (J/(K mol of atoms)) |
| --- | --- | --- | --- | --- | --- | --- | --- | --- |
| Main | 5.54 | 27.79 | 38.82 | 76.34 | 0.54 | 17.78 | 20.55 | 23.23 |
| Repeated | 5.68 | 27.59 | 38.28 | 76.06 | 0.54 | 17.76 | 20.55 | 23.23 |

The fit over volume was repeated without an outer volume.

| Fit | B (GPa) | α volume (10⁻⁶/K) |
| --- | --- | --- |
| All volumes | 14.22 | 65.48 |
| Without the smallest | 15.03 | 61.68 |
| Without the largest | 13.86 | 74.20 |

| Value | Source | Arithmetic | Change |
| --- | --- | --- | --- |
| Volume expansion, first order (10⁻⁶/K) | supercell, mesh and strain | 76.06 − 76.34 | −0.28 |
| Volume expansion, first order (10⁻⁶/K) | the two theories | 65.48 − 76.34 | −10.86 |
| Volume expansion, quasi-harmonic over volume (10⁻⁶/K) | the two theories | 76.34 − 65.48 | 10.86 |
| Volume expansion, quasi-harmonic over volume (10⁻⁶/K) | the fit's range | 74.20 − 65.48 | 8.72 |
| Grüneisen parameter, αBV/Cv | supercell, mesh and strain | 0.54 − 0.54 | 0.00 |
| Grüneisen parameter, αBV/Cv | the two theories | −10.86 × 0.0070, which is BV/Cv in 10⁶ K | −0.08 |
| Cp (J/(K mol of atoms)) | supercell, mesh and strain | 20.55 − 20.55 | 0.00 |
| Cp (J/(K mol of atoms)) | the expansion's bar | 2 × 10.86/76.34 × 0.26, which is Cp − Cv | 0.07 |
| Vibrational entropy (J/(K mol of atoms)) | supercell, mesh and strain | 23.23 − 23.23 | 0.00 |
| Static bulk modulus (GPa) | supercell, mesh and strain | 17.76 − 17.78 | −0.02 |
| Bulk modulus, quasi-harmonic over volume (GPa) | the fit's range | 15.03 − 14.22 | 0.81 |

A value's bar is the root of the sum of the squares of its changes, and at least one in the last place that is printed.

### The polymorph's values

| At 300 K | Value | Error bar | The bar covers |
| --- | --- | --- | --- |
| Volume expansion, first order (10⁻⁶/K) | 76.3 | ±10.9 | supercell, mesh and strain; the two theories |
| Volume expansion, quasi-harmonic over volume (10⁻⁶/K) | 65.5 | ±13.9 | the two theories; the fit's range |
| Grüneisen parameter, αBV/Cv | 0.54 | ±0.08 | supercell, mesh and strain; the two theories |
| Cp (J/(K mol of atoms)) | 20.55 | ±0.07 | supercell, mesh and strain; the expansion's bar |
| Vibrational entropy (J/(K mol of atoms)) | 23.23 | ±0.01 | supercell, mesh and strain |
| Static bulk modulus (GPa) | 17.8 | ±0.1 | supercell, mesh and strain |
| Bulk modulus, quasi-harmonic over volume (GPa) | 14.2 | ±0.8 | the fit's range |
| Cp (J/(g K)) | 0.736 | ±0.003 | supercell, mesh and strain; the expansion's bar |
| Debye temperature of the hot limit, from the mean square frequency (K) | 672 | not calculated | nothing |

The linear expansion of S6 at 300 K, to first order and in 10⁻⁶/K, is:

| Run | Along a | Along b | Along c | Least principal value | Middle | Greatest |
| --- | --- | --- | --- | --- | --- | --- |
| Main | 5.5 | 27.8 | 38.8 | 2.4 | 27.8 | 46.1 |
| Repeated with other settings | 5.7 | 27.6 | 38.3 | 2.0 | 27.6 | 46.4 |

As a test, six supercells were drawn from the harmonic phonons' own distribution of displacements, with zero-point motion. This is the rms force that the harmonic constants miss in them, as a share of the whole, at the first of 100, 300 and 600 K where it passes 40%. The test's supercell is smaller than the phonons', and has harmonic constants of its own. A large share need not shift an element's mean frequency much.

| T (K) | All atoms of S6 | F | V | Co |
| --- | --- | --- | --- | --- |
| 600 | 47% | 49% | 43% | 46% |

No bar covers anharmonicity beyond the quasi-harmonic level or the functional's error. The potential has no spins, so magnetic order, its heat capacity and its coupling to the lattice are left out. In S6 47% of the rms force at 600 K isn't harmonic, so its values at that temperature and above are rough. No separate long-range electric term is added to the phonons, so the splitting of longitudinal from transverse optical modes is missing at Γ and rough near it. Values above room temperature assume that the phase survives. The electrons' heat capacity is left out.

The route over volume fits a parabola to the phonons' free energy and entropy. On the same volumes, other polynomials give:

| T (K) | Fit | Volume expansion (10⁻⁶/K) | Bulk modulus (GPa) |
| --- | --- | --- | --- |
| 300 | Parabola, as above | 65.5 | 14.2 |
| 300 | Cubic | 56.3 | 16.8 |
| 300 | Quartic | 57.3 | 17.0 |
| 600 | Parabola, as above | 52.2 | 13.6 |
| 600 | Cubic | 27.7 | 24.1 |
| 600 | Quartic | 23.3 | 28.6 |

So these quasi-harmonic values hang on the fit's order, which no bar covers. The higher orders also follow the noise more, so they don't replace the parabola's.

## Inelastic neutron scattering of polymorph S6

The phonons here are calculated in the learned interatomic potential that was used for the structure search.

A neutron that creates a phonon loses that phonon's energy, so the scattering at each momentum transfer Q maps the spectrum. For one mode of angular frequency ω and eigenvector e, the strength is |Σ b·exp(−Q·U·Q/2)·(Q·e)/√m|²·(n + 1)·ħ/(2ω). Σ runs over the primitive cell's N atoms, b is the natural element's coherent scattering length in pymatgen's table, U the atom's mean square displacement, m its mass and n the mode's occupation. The dynamical matrix is taken at Q with the atoms' positions in its phases, so e already holds the phase factor through which the atoms interfere. S(Q, E) is the sum of the strengths in an energy bin, averaged over the directions of Q, and divided by N and by the bin's width. Modes under 0.1 THz are left out.

### Polymorph S6

The phonons are the learned potential's, from a supercell of 2808 atoms. In each of 40 shells of Q, 0.25 1/Å thick, 100 vectors were drawn at random. The table gives S(Q, E) in thousandths of fm² per meV and atom, averaged over ranges of Q in 1/Å. Empty rows are skipped. Below the optical modes the scattering comes from few of the vectors, and is the least sure. Warming fills the low modes, but its thermal factor also weakens every one-phonon line, so the warm spectrum can lie under the cold one at high energies.

| Energy (meV) | 20 K, Q 0 to 2 | 20 K, Q 2 to 4 | 20 K, Q 4 to 6 | 20 K, Q 6 to 8 | 20 K, Q 8 to 10 | 300 K, Q 2 to 10 |
| --- | --- | --- | --- | --- | --- | --- |
| 0.0 to 2.6 | 0.7 | 9.0 | 36.1 | 59.7 | 52.8 | 211.0 |
| 2.6 to 5.2 | 1.4 | 24.4 | 57.6 | 96.1 | 125.0 | 200.9 |
| 5.2 to 7.8 | 2.8 | 44.2 | 107.2 | 167.5 | 228.0 | 219.6 |
| 7.8 to 10.4 | 1.5 | 32.9 | 76.8 | 124.3 | 166.2 | 135.2 |
| 10.4 to 13.0 | 1.7 | 31.5 | 75.5 | 128.3 | 172.1 | 120.1 |
| 13.0 to 15.6 | 2.1 | 31.9 | 78.3 | 129.6 | 181.3 | 114.4 |
| 15.6 to 18.2 | 1.6 | 25.8 | 63.2 | 108.9 | 145.4 | 91.8 |
| 18.2 to 20.8 | 1.8 | 25.7 | 63.1 | 106.7 | 148.5 | 87.0 |
| 20.8 to 23.4 | 1.7 | 23.8 | 58.1 | 103.3 | 140.4 | 75.8 |
| 23.4 to 26.0 | 2.2 | 22.1 | 54.4 | 96.4 | 132.9 | 63.6 |
| 26.0 to 28.6 | 2.4 | 18.5 | 45.4 | 80.1 | 114.2 | 50.9 |
| 28.6 to 31.2 | 2.2 | 14.9 | 36.9 | 64.9 | 91.0 | 40.7 |
| 31.2 to 33.8 | 1.7 | 10.7 | 26.7 | 46.4 | 67.9 | 29.2 |
| 33.8 to 36.4 | 2.0 | 11.6 | 29.6 | 52.2 | 76.0 | 31.3 |
| 36.4 to 39.0 | 2.7 | 13.0 | 33.6 | 60.3 | 85.5 | 29.9 |
| 39.0 to 41.6 | 2.7 | 11.5 | 29.6 | 55.5 | 76.6 | 27.0 |
| 41.6 to 44.2 | 1.7 | 7.7 | 20.6 | 38.1 | 53.4 | 20.5 |
| 44.2 to 46.8 | 0.9 | 4.9 | 12.4 | 22.2 | 32.1 | 12.4 |
| 46.8 to 49.4 | 0.7 | 4.1 | 10.0 | 18.5 | 27.3 | 10.6 |
| 49.4 to 52.0 | 0.5 | 3.7 | 9.5 | 17.1 | 24.0 | 9.7 |
| 52.0 to 54.7 | 0.5 | 3.1 | 8.4 | 14.2 | 20.5 | 8.2 |
| 54.7 to 57.3 | 0.6 | 3.4 | 9.9 | 16.9 | 24.7 | 9.3 |
| 57.3 to 59.9 | 0.7 | 4.1 | 10.4 | 17.6 | 26.1 | 9.7 |
| 59.9 to 62.5 | 0.6 | 3.1 | 8.3 | 13.8 | 21.9 | 8.1 |
| 62.5 to 65.1 | 0.5 | 2.9 | 7.5 | 12.5 | 20.5 | 6.9 |
| 65.1 to 67.7 | 0.5 | 2.2 | 5.5 | 9.5 | 14.7 | 5.3 |
| 67.7 to 70.3 | 0.3 | 1.3 | 3.4 | 5.9 | 9.3 | 3.2 |
| 70.3 to 72.9 | 0.5 | 1.8 | 4.5 | 8.3 | 13.4 | 4.6 |
| 72.9 to 75.5 | 0.3 | 1.1 | 3.2 | 5.0 | 7.9 | 2.9 |
| 75.5 to 78.1 | 0.8 | 2.3 | 6.0 | 11.0 | 18.2 | 6.2 |
| 78.1 to 80.7 | 0.3 | 0.9 | 2.5 | 4.3 | 6.7 | 2.3 |
| 80.7 to 83.3 | 0.4 | 0.8 | 2.2 | 4.3 | 7.0 | 2.3 |
| 83.3 to 85.9 | 0.1 | 0.5 | 1.4 | 2.2 | 3.0 | 0.7 |
| 85.9 to 88.5 | 0.3 | 0.9 | 2.8 | 5.2 | 7.2 | 1.5 |
| 88.5 to 91.1 | 0.2 | 1.3 | 3.1 | 5.7 | 7.9 | 1.9 |
| 91.1 to 93.7 | 0.0 | 0.0 | 0.1 | 0.3 | 0.4 | 0.1 |
| 93.7 to 96.3 | 0.1 | 0.5 | 1.3 | 2.2 | 3.1 | 0.6 |
| 96.3 to 98.9 | 0.3 | 1.7 | 4.3 | 7.4 | 10.3 | 2.0 |
| 98.9 to 101.5 | 0.1 | 0.6 | 1.6 | 2.7 | 3.8 | 0.7 |
| 101.5 to 104.1 | 0.0 | 0.2 | 0.6 | 1.1 | 1.6 | 0.3 |

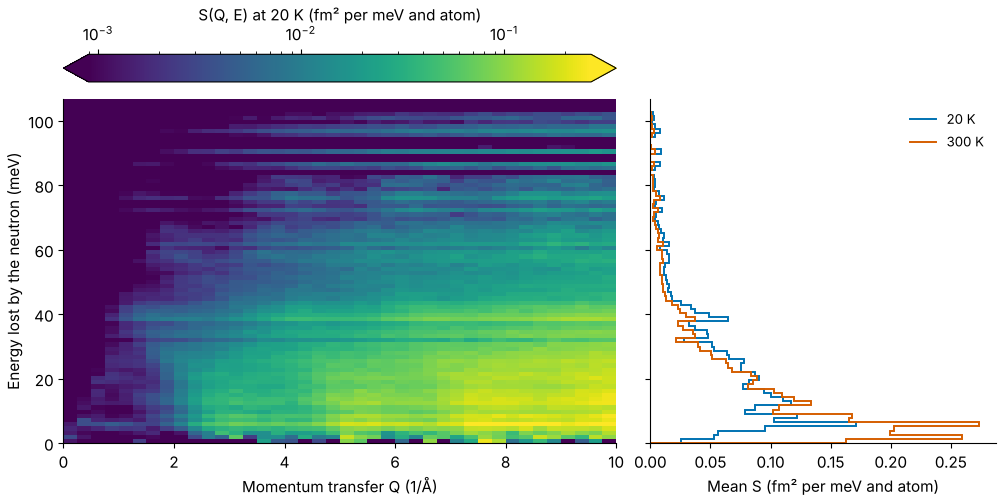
The coherent one-phonon scattering by a powder of S6 at 20 K (left, on a logarithmic scale), and its mean over Q from 2 to 10 1/Å at two temperatures (right). The speckle comes from sampling 100 vectors in each shell of Q.

These are the peaks of the mean spectrum at 20 K. A peak is a bin, 1.30 meV wide, that stands over three combined standard errors above the dip between it and any higher one. The search starts after the first bin that lies wholly above 0.1 THz, and at most the ten highest are listed.

| Energy (meV) | THz | S (fm² per meV and atom) | Standard error of S over ten batches of directions |
| --- | --- | --- | --- |
| 5.9 | 1.42 | 0.1707 | ±0.0025 |
| 8.5 | 2.05 | 0.1217 | ±0.0016 |
| 12.4 | 2.99 | 0.1168 | ±0.0012 |
| 20.2 | 4.88 | 0.0901 | ±0.0017 |
| 33.2 | 8.02 | 0.0481 | ±0.0005 |
| 38.4 | 9.28 | 0.0642 | ±0.0009 |
| 56.6 | 13.69 | 0.0154 | ±0.0004 |
| 61.8 | 14.95 | 0.0155 | ±0.0002 |
| 72.2 | 17.46 | 0.0096 | ±0.0002 |
| 76.1 | 18.41 | 0.0114 | ±0.0002 |

### Limits

As a test, six supercells were drawn from the harmonic phonons' own distribution of displacements, with zero-point motion. This is the rms force that the harmonic constants miss in them, as a share of the whole, at the first of 100, 300 and 600 K where it passes 40%. The test's supercell is smaller than the phonons', and has harmonic constants of its own. A large share need not shift an element's mean frequency much.

| T (K) | All atoms of S6 | F | V | Co |
| --- | --- | --- | --- | --- |
| 600 | 47% | 49% | 43% | 46% |

The bars cover the sampling alone. Incoherent scattering, absorption, scattering by several phonons and the modes' widths are left out, as is which Q and E an instrument can reach. In S6 47% of the rms force at 600 K isn't harmonic, so its values at that temperature and above are rough. No separate long-range electric term is added to the phonons, so the splitting of longitudinal from transverse optical modes is missing at Γ and rough near it. The potential has no spins, and magnetic scattering is left out.

## Powder patterns and thermal motion of polymorph S6

DFT here is VASP in r²SCAN+rVV10.

The phonons here are calculated in the learned interatomic potential that was used for the structure search.

A powder pattern is how a laboratory would recognise the phase. The lines' places follow from the cell by Bragg's law, λ = 2d sin θ, and their strengths from the structure factor F = Σ f·exp(−2π² g·U·g)·exp(2πi g·r), summed over the atoms. Here g is the reciprocal vector of length 1/d, r an atom's place, U its tensor of mean square displacements, and f its scattering strength. For X-rays f starts at the atomic number and falls with sin θ/λ, and for neutrons it's a fixed length, which doesn't grow with the atomic number. Both come from standard tables for neutral, natural atoms. The wavelength is set to λ = 1.5406 Å (copper Kα₁) throughout.

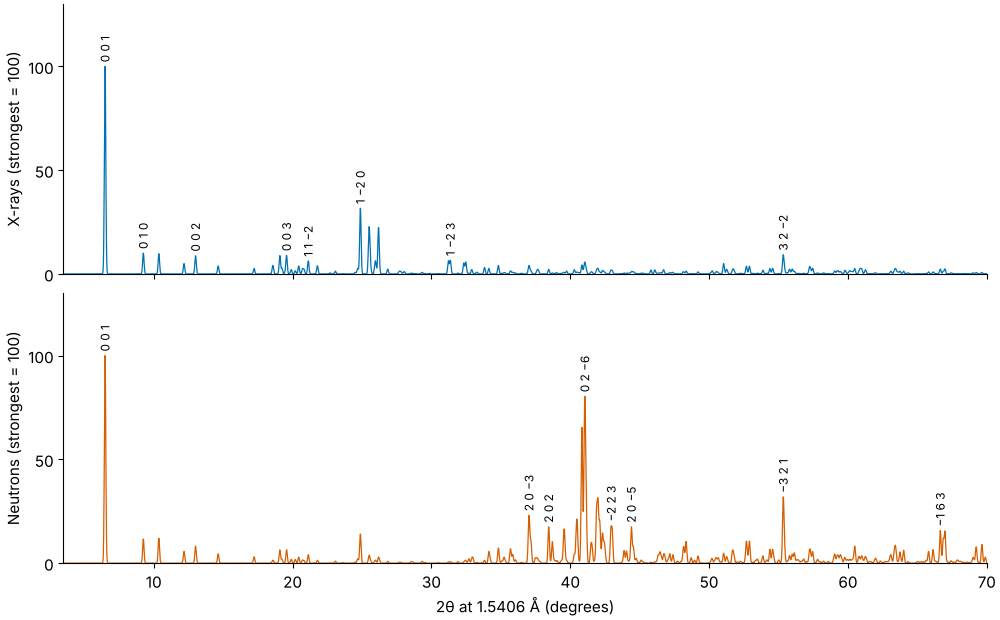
The calculated powder pattern of S6, for X-rays (top) and neutrons (bottom). Lines are given a full width of 0.12°, and some strong peaks are labelled, in the conventional cell of S6, by the reflection that adds the most at their top.

### Polymorph S6

DFT's static cell, in P1, has a = 5.290, b = 9.596 and c = 13.751 Å, with α = 99.7°, β = 98.5° and γ = 90.0°. The thermal strain comes from the learned potential's phonons in twelve strained cells. To first order it is the elastic compliance times Σ E·γ/V, where E is a mode's energy with its zero-point part, γ its Grüneisen tensor and V the volume. At 300 K that gives 0.26%, 1.02% and 1.36% along a, b and c. The cell then has a = 5.303, b = 9.694 and c = 13.938 Å, with α = 99.7°, β = 98.0° and γ = 90.0°, which is 2.8% larger in volume. The fractional coordinates are left as DFT's.

#### Thermal motion

An atom of mass m has U = Σ E·e·e*/(m·ω²), averaged over the mesh's wave vectors and summed over the branches, where E is a mode's energy with its zero-point part and e the atom's part of its eigenvector. These come from the learned potential's harmonic phonons, on a mesh of 12×6×4. A finite mesh misses a little of the longest waves' motion. At 300 K the distinct sites have the following, in Å², with B = 8π²U for the mean.

| Element and Wyckoff letter | x | y | z | Least U | Middle | Greatest | Mean U | B |
| --- | --- | --- | --- | --- | --- | --- | --- | --- |
| F a | 0.8397 | 0.3016 | 0.6034 | 0.0076 | 0.0132 | 0.0202 | 0.0137 | 1.08 |
| F a | 0.2479 | 0.1511 | 0.6840 | 0.0073 | 0.0134 | 0.0185 | 0.0131 | 1.03 |
| F a | 0.4837 | 0.6261 | 0.5188 | 0.0099 | 0.0123 | 0.0159 | 0.0127 | 1.00 |
| F a | 0.9944 | 0.3904 | 0.9478 | 0.0078 | 0.0142 | 0.0206 | 0.0142 | 1.12 |
| F a | 0.8464 | 0.1242 | 0.8780 | 0.0074 | 0.0151 | 0.0208 | 0.0144 | 1.14 |
| F a | 0.7134 | 0.7450 | 0.0463 | 0.0120 | 0.0171 | 0.0264 | 0.0185 | 1.46 |
| F a | 0.3077 | 0.2059 | 0.2408 | 0.0153 | 0.0525 | 0.0736 | 0.0471 | 3.72 |
| F a | 0.7903 | 0.7832 | 0.2358 | 0.0145 | 0.0359 | 0.0487 | 0.0330 | 2.61 |
| F a | 0.1479 | 0.4389 | 0.7744 | 0.0117 | 0.0131 | 0.0151 | 0.0133 | 1.05 |
| F a | 0.5794 | 0.8396 | 0.4260 | 0.0113 | 0.0144 | 0.0210 | 0.0156 | 1.23 |
| F a | 0.3398 | 0.3757 | 0.6032 | 0.0076 | 0.0132 | 0.0202 | 0.0137 | 1.08 |
| F a | 0.6702 | 0.5618 | 0.3383 | 0.0158 | 0.0323 | 0.0407 | 0.0296 | 2.33 |
| F a | 0.7426 | 0.0659 | 0.6806 | 0.0075 | 0.0143 | 0.0194 | 0.0137 | 1.08 |
| F a | 0.3408 | 0.1830 | 0.8740 | 0.0072 | 0.0150 | 0.0193 | 0.0139 | 1.09 |
| F a | 0.4942 | 0.4520 | 0.9478 | 0.0077 | 0.0140 | 0.0203 | 0.0140 | 1.11 |
| F a | 0.3646 | 0.3874 | 0.1317 | 0.0168 | 0.0413 | 0.0421 | 0.0334 | 2.64 |
| F a | 0.1742 | 0.6401 | 0.0441 | 0.0126 | 0.0180 | 0.0268 | 0.0191 | 1.51 |
| F a | 0.8542 | 0.5445 | 0.1301 | 0.0164 | 0.0350 | 0.0432 | 0.0315 | 2.49 |
| F a | 0.6480 | 0.3212 | 0.7745 | 0.0118 | 0.0131 | 0.0151 | 0.0134 | 1.06 |
| F a | 0.0790 | 0.7517 | 0.4264 | 0.0113 | 0.0144 | 0.0204 | 0.0154 | 1.21 |
| F a | 0.8475 | 0.7953 | 0.5984 | 0.0074 | 0.0121 | 0.0169 | 0.0122 | 0.96 |
| F a | 0.2437 | 0.6485 | 0.6804 | 0.0075 | 0.0142 | 0.0192 | 0.0137 | 1.08 |
| F a | 0.4565 | 0.1067 | 0.5158 | 0.0105 | 0.0152 | 0.0192 | 0.0150 | 1.18 |
| F a | 0.0025 | 0.8916 | 0.9459 | 0.0073 | 0.0134 | 0.0216 | 0.0141 | 1.11 |
| F a | 0.8405 | 0.6243 | 0.8738 | 0.0072 | 0.0149 | 0.0191 | 0.0137 | 1.08 |
| F a | 0.6779 | 0.2462 | 0.0436 | 0.0137 | 0.0185 | 0.0256 | 0.0193 | 1.52 |
| F a | 0.1113 | 0.8742 | 0.1380 | 0.0164 | 0.0278 | 0.0458 | 0.0300 | 2.37 |
| F a | 0.7599 | 0.3017 | 0.2354 | 0.0168 | 0.0493 | 0.0543 | 0.0401 | 3.17 |
| F a | 0.1493 | 0.9347 | 0.7750 | 0.0113 | 0.0126 | 0.0150 | 0.0130 | 1.02 |
| F a | 0.9843 | 0.0102 | 0.5195 | 0.0100 | 0.0126 | 0.0158 | 0.0128 | 1.01 |
| F a | 0.3479 | 0.8794 | 0.5985 | 0.0075 | 0.0120 | 0.0164 | 0.0120 | 0.94 |
| F a | 0.9556 | 0.5283 | 0.5159 | 0.0106 | 0.0151 | 0.0193 | 0.0150 | 1.18 |
| F a | 0.7482 | 0.5654 | 0.6841 | 0.0073 | 0.0133 | 0.0184 | 0.0130 | 1.03 |
| F a | 0.3452 | 0.6855 | 0.8779 | 0.0074 | 0.0148 | 0.0203 | 0.0142 | 1.12 |
| F a | 0.5031 | 0.9510 | 0.9465 | 0.0074 | 0.0135 | 0.0218 | 0.0142 | 1.12 |
| F a | 0.2393 | 0.6792 | 0.2381 | 0.0152 | 0.0369 | 0.0625 | 0.0382 | 3.02 |
| F a | 0.2189 | 0.1462 | 0.0484 | 0.0133 | 0.0182 | 0.0281 | 0.0199 | 1.57 |
| F a | 0.6117 | 0.0588 | 0.1412 | 0.0169 | 0.0320 | 0.0535 | 0.0341 | 2.69 |
| F a | 0.6492 | 0.8258 | 0.7745 | 0.0114 | 0.0120 | 0.0151 | 0.0129 | 1.02 |
| F a | 0.1682 | 0.9860 | 0.3392 | 0.0150 | 0.0321 | 0.0424 | 0.0298 | 2.35 |
| V a | 0.4994 | 0.2297 | 0.1557 | 0.0118 | 0.0185 | 0.0274 | 0.0192 | 1.52 |
| V a | 0.9881 | 0.7139 | 0.1539 | 0.0106 | 0.0183 | 0.0220 | 0.0170 | 1.34 |
| Co a | 0.0477 | 0.9793 | 0.6503 | 0.0065 | 0.0070 | 0.0111 | 0.0082 | 0.65 |
| Co a | 0.6667 | 0.2882 | 0.9103 | 0.0066 | 0.0072 | 0.0129 | 0.0089 | 0.70 |
| Co a | 0.7649 | 0.6729 | 0.4494 | 0.0096 | 0.0101 | 0.0151 | 0.0116 | 0.92 |
| Co a | 0.5457 | 0.2222 | 0.6404 | 0.0063 | 0.0066 | 0.0123 | 0.0084 | 0.66 |
| Co a | 0.1663 | 0.5366 | 0.9104 | 0.0066 | 0.0071 | 0.0123 | 0.0087 | 0.69 |
| Co a | 0.0457 | 0.4729 | 0.6402 | 0.0063 | 0.0066 | 0.0120 | 0.0083 | 0.66 |
| Co a | 0.6732 | 0.7873 | 0.9143 | 0.0066 | 0.0073 | 0.0118 | 0.0086 | 0.68 |
| Co a | 0.2666 | 0.9299 | 0.4505 | 0.0098 | 0.0100 | 0.0146 | 0.0115 | 0.90 |
| Co a | 0.5480 | 0.7201 | 0.6496 | 0.0065 | 0.0070 | 0.0107 | 0.0081 | 0.64 |
| Co a | 0.1745 | 0.0408 | 0.9162 | 0.0066 | 0.0074 | 0.0132 | 0.0091 | 0.72 |

| T (K) | Mean U of F | Mean U of V | Mean U of Co |
| --- | --- | --- | --- |
| 0 | 0.0045 | 0.0024 | 0.0017 |
| 100 | 0.0079 | 0.0065 | 0.0035 |
| 200 | 0.0135 | 0.0122 | 0.0063 |
| 300 | 0.0195 | 0.0181 | 0.0091 |
| 400 | 0.0256 | 0.0240 | 0.0120 |
| 600 | 0.0380 | 0.0358 | 0.0179 |
| 900 | 0.0567 | 0.0537 | 0.0268 |

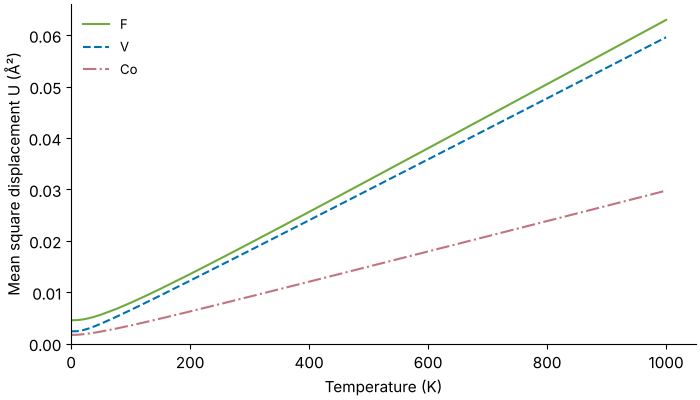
The harmonic mean square displacement along one direction in S6, averaged over directions and over each element's atoms. What remains at 0 K is zero-point motion.

#### The strongest X-ray line, worked through

For 0 0 1, d = 13.6006 Å, so 2θ = 6.49° and sin θ/λ = 0.0368 per Å. Each element's sum is over its atoms in the calculated cell of 52, and holds their phases and thermal factors.

| Element | f (electrons) | Sum, real part | Imaginary part |
| --- | --- | --- | --- |
| F | 8.90 | 2.324 | −3.812 |
| V | 22.56 | 1.125 | 1.651 |
| Co | 26.63 | −0.934 | −4.620 |

Adding f times each sum gives |F| = 121.6 electrons. The line's strength is |F|² times the number of equivalent reflections, 2, times the Lorentz and polarisation factor (1 + cos²2θ)/(sin²θ·cos θ) = 620.5. Neutrons have the same form without the factor 1 + cos²2θ.

#### Lines

From 2θ = 3.1° to 70°, 197 distinct reflections reach 1% of the strongest for X-rays or for neutrons. These are the 150 strongest. Reflections that overlap are listed apart.

| h k l | d (Å) | 2θ (°) | Equivalents | X-ray F (electrons) | X-ray strength (strongest = 100) | Neutron F (fm) | Neutron strength (strongest = 100) |
| --- | --- | --- | --- | --- | --- | --- | --- |
| 0 0 1 | 13.6006 | 6.49 | 2 | 121.6 | 100.0 | 35.3 | 100.0 |
| 0 1 0 | 9.5539 | 9.25 | 2 | 54.9 | 10.0 | 17.1 | 11.6 |
| 0 1 −1 | 8.5275 | 10.37 | 2 | 60.7 | 9.7 | 19.4 | 12.0 |
| 0 1 1 | 7.2602 | 12.18 | 2 | 51.2 | 5.0 | 15.7 | 5.7 |
| 0 0 2 | 6.8003 | 13.01 | 2 | 72.6 | 8.8 | 20.1 | 8.2 |
| 0 1 −2 | 6.0456 | 14.64 | 2 | 53.9 | 3.8 | 16.8 | 4.5 |
| 0 1 2 | 5.1435 | 17.23 | 2 | 52.7 | 2.6 | 16.3 | 3.1 |
| 0 2 0 | 4.7770 | 18.56 | 2 | 53.6 | 2.3 | 9.4 | 0.9 |
| 0 2 −1 | 4.7668 | 18.60 | 2 | 51.3 | 2.1 | 8.1 | 0.7 |
| 1 −1 0 | 4.6482 | 19.08 | 2 | 107.4 | 8.8 | 25.8 | 6.3 |
| 1 1 −1 | 4.6116 | 19.23 | 2 | 60.6 | 2.7 | 14.2 | 1.9 |
| 0 0 3 | 4.5335 | 19.57 | 2 | 110.5 | 8.8 | 26.7 | 6.5 |
| −1 1 1 | 4.4577 | 19.90 | 2 | 54.6 | 2.1 | 14.6 | 1.9 |
| 0 1 −3 | 4.3946 | 20.19 | 2 | 47.4 | 1.5 | 14.3 | 1.8 |
| 1 −1 1 | 4.3414 | 20.44 | 2 | 76.3 | 3.9 | 18.7 | 2.9 |
| 0 2 1 | 4.2856 | 20.71 | 2 | 59.5 | 2.3 | 13.0 | 1.4 |
| 0 2 −2 | 4.2637 | 20.82 | 2 | 58.2 | 2.2 | 11.9 | 1.1 |
| 1 1 −2 | 4.2013 | 21.13 | 2 | 101.0 | 6.3 | 22.8 | 4.1 |
| 1 1 1 | 4.0760 | 21.79 | 2 | 82.6 | 3.9 | 13.8 | 1.4 |
| 1 1 −3 | 3.6014 | 24.70 | 2 | 67.7 | 2.0 | 17.6 | 1.8 |
| 1 −2 0 | 3.5761 | 24.88 | 2 | 192.4 | 16.2 | 35.3 | 7.1 |
| 1 2 −1 | 3.5752 | 24.88 | 2 | 187.8 | 15.5 | 35.0 | 7.0 |
| 1 2 0 | 3.4916 | 25.49 | 2 | 180.1 | 13.5 | 20.4 | 2.3 |
| 1 −2 1 | 3.4846 | 25.54 | 2 | 172.6 | 12.4 | 19.5 | 2.1 |
| −1 2 1 | 3.4331 | 25.93 | 2 | 100.1 | 4.0 | 13.5 | 1.0 |
| 1 2 −2 | 3.4247 | 26.00 | 2 | 96.6 | 3.7 | 12.5 | 0.8 |
| 0 0 4 | 3.4002 | 26.19 | 2 | 236.8 | 22.1 | 23.0 | 2.7 |
| −1 1 3 | 3.3178 | 26.85 | 2 | 79.3 | 2.4 | 13.6 | 0.9 |
| 1 2 2 | 2.8625 | 31.22 | 2 | 151.9 | 6.2 | 13.0 | 0.6 |
| 1 −2 3 | 2.8500 | 31.36 | 2 | 155.0 | 6.4 | 13.6 | 0.7 |
| −1 2 3 | 2.7673 | 32.32 | 2 | 143.5 | 5.2 | 10.8 | 0.4 |
| 1 2 −4 | 2.7551 | 32.47 | 2 | 147.2 | 5.4 | 9.5 | 0.3 |
| 1 −3 1 | 2.7362 | 32.70 | 2 | 29.7 | 0.2 | 24.5 | 2.0 |
| 0 0 5 | 2.7201 | 32.90 | 2 | 93.0 | 2.1 | 22.0 | 1.6 |
| 1 3 −2 | 2.7139 | 32.98 | 2 | 19.5 | 0.1 | 25.3 | 2.1 |
| 2 0 −1 | 2.6481 | 33.82 | 2 | 117.3 | 3.1 | 20.4 | 1.3 |
| 2 0 0 | 2.6248 | 34.13 | 2 | 108.6 | 2.6 | 41.2 | 5.3 |
| 1 −3 2 | 2.6178 | 34.23 | 2 | 10.4 | 0.0 | 23.1 | 1.7 |
| 2 0 −2 | 2.5745 | 34.82 | 2 | 130.2 | 3.6 | 39.9 | 4.8 |
| 1 3 −3 | 2.5734 | 34.83 | 2 | 28.3 | 0.2 | 25.5 | 2.0 |
| 2 1 0 | 2.5156 | 35.66 | 2 | 39.5 | 0.3 | 25.7 | 1.9 |
| 1 2 3 | 2.5137 | 35.69 | 2 | 63.9 | 0.8 | 33.9 | 3.3 |
| 2 0 1 | 2.5118 | 35.72 | 2 | 43.1 | 0.4 | 25.5 | 1.9 |
| 1 −2 4 | 2.5023 | 35.86 | 2 | 59.7 | 0.7 | 37.5 | 4.0 |
| −1 2 4 | 2.4277 | 37.00 | 2 | 92.9 | 1.6 | 57.0 | 8.8 |
| 2 0 −3 | 2.4257 | 37.03 | 2 | 94.0 | 1.6 | 61.1 | 10.0 |
| 0 4 −1 | 2.4235 | 37.06 | 2 | 84.1 | 1.3 | 50.2 | 6.8 |
| 1 2 −5 | 2.4168 | 37.17 | 2 | 87.7 | 1.4 | 58.8 | 9.3 |
| 2 1 1 | 2.3974 | 37.48 | 2 | 19.2 | 0.1 | 29.2 | 2.3 |
| 2 0 2 | 2.3397 | 38.44 | 2 | 111.1 | 2.1 | 80.4 | 16.3 |
| 2 2 −1 | 2.3247 | 38.70 | 2 | 36.8 | 0.2 | 44.8 | 5.0 |
| 2 −2 0 | 2.3241 | 38.71 | 2 | 36.7 | 0.2 | 46.7 | 5.4 |
| 2 2 0 | 2.2774 | 39.54 | 2 | 34.2 | 0.2 | 59.1 | 8.4 |
| 2 −2 1 | 2.2746 | 39.59 | 2 | 36.6 | 0.2 | 61.4 | 9.0 |
| 2 0 −4 | 2.2369 | 40.28 | 2 | 113.8 | 2.0 | 42.2 | 4.1 |
| −2 2 2 | 2.2288 | 40.44 | 2 | 55.3 | 0.5 | 75.2 | 13.0 |
| 2 2 −3 | 2.2253 | 40.51 | 2 | 58.3 | 0.5 | 75.7 | 13.1 |
| 0 2 5 | 2.2082 | 40.83 | 2 | 151.5 | 3.5 | 163.2 | 60.2 |
| 1 2 4 | 2.2070 | 40.86 | 2 | 76.9 | 0.9 | 49.3 | 5.5 |
| 1 4 −1 | 2.2011 | 40.97 | 2 | 76.6 | 0.9 | 60.1 | 8.1 |
| 1 −4 1 | 2.1996 | 41.00 | 2 | 65.6 | 0.6 | 51.8 | 6.0 |
| 1 −2 5 | 2.1973 | 41.04 | 2 | 80.1 | 1.0 | 50.8 | 5.8 |
| 0 2 −6 | 2.1973 | 41.04 | 2 | 151.9 | 3.4 | 162.8 | 59.4 |
| 1 −4 0 | 2.1940 | 41.11 | 2 | 90.1 | 1.2 | 82.7 | 15.3 |
| 1 4 −2 | 2.1916 | 41.16 | 2 | 90.8 | 1.2 | 83.0 | 15.3 |
| 2 2 1 | 2.1751 | 41.48 | 2 | 73.6 | 0.8 | 58.5 | 7.5 |
| 2 −2 2 | 2.1707 | 41.57 | 2 | 72.0 | 0.7 | 55.8 | 6.8 |
| 1 4 0 | 2.1546 | 41.89 | 2 | 111.4 | 1.8 | 105.8 | 24.1 |
| 1 −4 2 | 2.1495 | 42.00 | 2 | 118.2 | 2.0 | 109.9 | 25.9 |
| 2 0 3 | 2.1435 | 42.12 | 2 | 48.4 | 0.3 | 89.4 | 17.1 |
| 0 4 2 | 2.1428 | 42.14 | 2 | 65.6 | 0.6 | 29.4 | 1.8 |
| 2 −1 3 | 2.1375 | 42.25 | 2 | 12.4 | 0.0 | 28.6 | 1.7 |
| −1 2 5 | 2.1341 | 42.32 | 2 | 53.8 | 0.4 | 30.2 | 1.9 |
| −1 4 1 | 2.1339 | 42.32 | 2 | 64.7 | 0.6 | 65.6 | 9.1 |
| 1 4 −3 | 2.1281 | 42.44 | 2 | 59.9 | 0.5 | 62.2 | 8.2 |
| 1 2 −6 | 2.1249 | 42.51 | 2 | 55.6 | 0.4 | 34.3 | 2.5 |
| −2 2 3 | 2.1054 | 42.92 | 2 | 110.8 | 1.7 | 85.6 | 15.1 |
| 2 2 −4 | 2.1006 | 43.02 | 2 | 104.3 | 1.5 | 83.2 | 14.3 |
| 1 4 1 | 2.0618 | 43.88 | 2 | 61.9 | 0.5 | 55.0 | 6.0 |
| 1 −4 3 | 2.0541 | 44.05 | 2 | 56.6 | 0.4 | 53.8 | 5.7 |
| 2 0 −5 | 2.0389 | 44.39 | 2 | 41.6 | 0.2 | 76.4 | 11.4 |
| 2 2 2 | 2.0380 | 44.42 | 2 | 86.9 | 0.9 | 53.9 | 5.7 |
| 2 −2 3 | 2.0329 | 44.53 | 2 | 85.0 | 0.9 | 52.7 | 5.4 |
| −1 4 2 | 2.0315 | 44.56 | 2 | 37.5 | 0.2 | 35.7 | 2.5 |
| 1 4 −4 | 2.0234 | 44.75 | 2 | 35.6 | 0.2 | 33.7 | 2.2 |
| 0 4 3 | 1.9793 | 45.81 | 2 | 126.6 | 1.9 | 15.7 | 0.5 |
| 0 4 −5 | 1.9678 | 46.09 | 2 | 128.3 | 1.9 | 16.2 | 0.5 |
| −2 2 4 | 1.9585 | 46.32 | 2 | 52.3 | 0.3 | 43.6 | 3.4 |
| 2 2 −5 | 1.9533 | 46.45 | 2 | 56.3 | 0.4 | 44.8 | 3.6 |
| 1 2 5 | 1.9494 | 46.55 | 2 | 42.6 | 0.2 | 33.2 | 2.0 |
| 0 0 7 | 1.9429 | 46.71 | 2 | 129.3 | 1.9 | 37.8 | 2.6 |
| 1 4 2 | 1.9394 | 46.80 | 2 | 35.7 | 0.1 | 33.4 | 2.0 |
| 0 2 6 | 1.9254 | 47.17 | 2 | 75.4 | 0.6 | 50.0 | 4.4 |
| 0 2 −7 | 1.9168 | 47.39 | 2 | 75.3 | 0.6 | 46.3 | 3.7 |
| −1 2 6 | 1.8889 | 48.13 | 2 | 91.1 | 0.9 | 55.2 | 5.2 |
| 2 2 3 | 1.8866 | 48.20 | 2 | 62.8 | 0.4 | 51.6 | 4.5 |
| 2 −2 4 | 1.8813 | 48.34 | 2 | 62.6 | 0.4 | 52.5 | 4.6 |
| 1 2 −7 | 1.8812 | 48.34 | 2 | 93.5 | 0.9 | 56.6 | 5.4 |
| 2 0 −6 | 1.8504 | 49.20 | 2 | 99.8 | 1.0 | 44.6 | 3.3 |
| −2 2 5 | 1.8059 | 50.50 | 2 | 58.2 | 0.3 | 37.4 | 2.2 |
| 2 2 −6 | 1.8007 | 50.65 | 2 | 55.1 | 0.3 | 33.5 | 1.8 |
| 2 −4 0 | 1.7881 | 51.04 | 2 | 166.4 | 2.5 | 39.9 | 2.5 |
| 2 4 −2 | 1.7876 | 51.05 | 2 | 167.2 | 2.5 | 39.1 | 2.4 |
| 2 4 −1 | 1.7814 | 51.24 | 2 | 118.8 | 1.3 | 34.2 | 1.8 |
| 2 0 5 | 1.7676 | 51.67 | 2 | 89.7 | 0.7 | 47.7 | 3.4 |
| −2 4 1 | 1.7659 | 51.72 | 2 | 122.9 | 1.3 | 43.5 | 2.8 |
| 2 4 −3 | 1.7634 | 51.80 | 2 | 114.6 | 1.2 | 41.3 | 2.6 |
| 1 2 6 | 1.7360 | 52.68 | 2 | 201.4 | 3.4 | 76.8 | 8.6 |
| 1 −2 7 | 1.7293 | 52.90 | 2 | 207.9 | 3.6 | 81.5 | 9.6 |
| 0 0 8 | 1.7001 | 53.89 | 2 | 143.6 | 1.7 | 37.9 | 2.0 |
| −1 2 7 | 1.6860 | 54.37 | 2 | 130.3 | 1.3 | 46.5 | 3.0 |
| 2 4 1 | 1.6858 | 54.38 | 2 | 126.1 | 1.3 | 51.5 | 3.7 |
| 2 −4 3 | 1.6808 | 54.55 | 2 | 134.0 | 1.4 | 54.0 | 4.0 |
| 1 2 −8 | 1.6797 | 54.59 | 2 | 132.4 | 1.4 | 45.9 | 2.9 |
| −3 2 1 | 1.6590 | 55.33 | 2 | 238.2 | 4.3 | 104.7 | 14.8 |
| 3 2 −2 | 1.6587 | 55.34 | 2 | 238.3 | 4.3 | 101.5 | 13.9 |
| 3 2 −1 | 1.6565 | 55.42 | 2 | 107.9 | 0.9 | 50.9 | 3.5 |
| 3 −2 0 | 1.6560 | 55.44 | 2 | 103.7 | 0.8 | 46.2 | 2.9 |
| −2 4 3 | 1.6464 | 55.79 | 2 | 165.6 | 2.0 | 50.4 | 3.4 |
| 2 4 −5 | 1.6411 | 55.99 | 2 | 173.0 | 2.2 | 53.2 | 3.7 |
| −3 2 2 | 1.6377 | 56.12 | 2 | 97.5 | 0.7 | 42.4 | 2.4 |
| 3 2 −3 | 1.6366 | 56.16 | 2 | 92.2 | 0.6 | 46.5 | 2.8 |
| 2 4 2 | 1.6085 | 57.23 | 2 | 204.3 | 2.9 | 63.2 | 5.1 |
| 2 0 6 | 1.6065 | 57.30 | 2 | 157.2 | 1.7 | 55.8 | 4.0 |
| 2 −4 4 | 1.6027 | 57.45 | 2 | 200.0 | 2.8 | 61.2 | 4.8 |
| −2 4 4 | 1.5632 | 59.05 | 2 | 143.9 | 1.4 | 50.5 | 3.1 |
| 1 2 7 | 1.5593 | 59.21 | 2 | 133.3 | 1.2 | 47.8 | 2.8 |
| 2 4 −6 | 1.5572 | 59.29 | 2 | 135.4 | 1.2 | 46.6 | 2.6 |
| 1 −2 8 | 1.5538 | 59.44 | 2 | 127.6 | 1.0 | 46.2 | 2.6 |
| 0 6 1 | 1.5514 | 59.54 | 2 | 55.1 | 0.2 | 38.1 | 1.7 |
| 0 6 −4 | 1.5462 | 59.76 | 2 | 56.9 | 0.2 | 40.6 | 2.0 |
| 2 0 −8 | 1.5294 | 60.49 | 2 | 195.8 | 2.4 | 81.4 | 7.8 |
| −1 2 8 | 1.5177 | 61.00 | 2 | 150.9 | 1.4 | 39.4 | 1.8 |
| 1 2 −9 | 1.5124 | 61.24 | 2 | 149.2 | 1.3 | 38.7 | 1.7 |
| −2 4 5 | 1.4738 | 63.02 | 2 | 73.0 | 0.3 | 39.8 | 1.7 |
| 1 6 1 | 1.4721 | 63.11 | 2 | 145.7 | 1.2 | 53.6 | 3.2 |
| 2 4 −7 | 1.4676 | 63.32 | 2 | 68.1 | 0.3 | 39.6 | 1.7 |
| 1 −6 4 | 1.4669 | 63.35 | 2 | 149.7 | 1.3 | 56.7 | 3.5 |
| 2 0 7 | 1.4654 | 63.43 | 2 | 164.0 | 1.5 | 76.0 | 6.3 |
| −1 6 2 | 1.4588 | 63.75 | 2 | 138.9 | 1.1 | 66.4 | 4.8 |
| 1 6 −5 | 1.4534 | 64.01 | 2 | 151.3 | 1.2 | 71.2 | 5.5 |
| 1 6 2 | 1.4180 | 65.81 | 2 | 136.1 | 1.0 | 71.5 | 5.3 |
| 1 −6 5 | 1.4119 | 66.13 | 2 | 132.7 | 0.9 | 72.7 | 5.5 |
| −1 6 3 | 1.4021 | 66.65 | 2 | 211.7 | 2.2 | 118.7 | 14.4 |
| 2 0 −9 | 1.3982 | 66.86 | 2 | 151.2 | 1.1 | 100.5 | 10.3 |
| 1 6 −6 | 1.3958 | 66.99 | 2 | 204.4 | 2.1 | 115.7 | 13.6 |
| 1 6 3 | 1.3558 | 69.24 | 2 | 112.8 | 0.6 | 82.2 | 6.6 |
| 1 −6 6 | 1.3491 | 69.64 | 2 | 106.0 | 0.5 | 77.9 | 5.8 |
| 2 2 7 | 1.3485 | 69.67 | 2 | 57.4 | 0.2 | 53.7 | 2.8 |
| 2 −2 8 | 1.3448 | 69.89 | 2 | 61.3 | 0.2 | 54.8 | 2.9 |

### Limits

As a test, six supercells were drawn from the harmonic phonons' own distribution of displacements, with zero-point motion. This is the rms force that the harmonic constants miss in them, as a share of the whole, at the first of 100, 300 and 600 K where it passes 40%. The test's supercell is smaller than the phonons', and has harmonic constants of its own. A large share need not shift an element's mean frequency much.

| T (K) | All atoms of S6 | F | V | Co |
| --- | --- | --- | --- | --- |
| 600 | 47% | 49% | 43% | 46% |

Texture, absorption, anomalous scattering and diffuse scattering are left out. The neutron pattern is the nuclei's alone, with no magnetic lines. In S6 47% of the rms force at 600 K isn't harmonic, so its values at that temperature and above are rough. No separate long-range electric term is added to the phonons, so the splitting of longitudinal from transverse optical modes is missing at Γ and rough near it. Fluorescence from Co would raise the background at this wavelength (copper Kα₁).

## Local structure and the atoms' vibrations of polymorph S6

The phonons here are calculated in the learned interatomic potential that was used for the structure search.

Total scattering and X-ray absorption fine structure see distances between atoms, blurred by vibration. Neighbours tend to move together, so the blur is less than their separate motions would give. For two atoms joined by the unit vector d, the mean square relative displacement is σ² = d·U₁·d + d·U₂·d − 2⟨(d·u₁)(d·u₂)⟩, where U is an atom's own mean square displacement and the last term is summed over all the phonons with their phases.

### Polymorph S6

The phonons are the learned potential's, from a supercell of 2808 atoms and a mesh of 12×6×4 wave vectors. Distances are those of its static structure, with no thermal expansion.

#### Near contacts

Each row is a set of contacts that symmetry makes equal, in the first shell of its two elements. Two elements are listed if their shortest distance is within 1.25 times the larger of their nearest-neighbour distances. A shell ends at the widest gap in their distances that begins within 1.35 times the shortest. σ² is in Å². The last column is the share of the two atoms' separate motion at 300 K that their moving together removes.

| Pair | Length (Å) | In the primitive cell | σ² at 20 K | σ² at 100 K | σ² at 200 K | σ² at 300 K | σ² at 450 K | σ² at 600 K | Correlation |
| --- | --- | --- | --- | --- | --- | --- | --- | --- | --- |
| V–F | 1.691 | 1 | 0.0016 | 0.0016 | 0.0016 | 0.0016 | 0.0018 | 0.0021 | 96% |
| V–F | 1.694 | 1 | 0.0016 | 0.0016 | 0.0016 | 0.0017 | 0.0019 | 0.0022 | 95% |
| V–F | 1.695 | 1 | 0.0016 | 0.0016 | 0.0016 | 0.0017 | 0.0019 | 0.0022 | 95% |
| V–F | 1.695 | 1 | 0.0016 | 0.0016 | 0.0016 | 0.0017 | 0.0019 | 0.0022 | 95% |
| V–F | 1.720 | 1 | 0.0016 | 0.0016 | 0.0017 | 0.0018 | 0.0020 | 0.0024 | 96% |
| V–F | 1.724 | 1 | 0.0016 | 0.0016 | 0.0017 | 0.0018 | 0.0020 | 0.0024 | 96% |
| V–F | 1.725 | 1 | 0.0016 | 0.0016 | 0.0017 | 0.0018 | 0.0020 | 0.0024 | 96% |
| V–F | 1.725 | 1 | 0.0016 | 0.0017 | 0.0017 | 0.0018 | 0.0020 | 0.0024 | 96% |
| V–F | 1.954 | 1 | 0.0031 | 0.0033 | 0.0040 | 0.0050 | 0.0068 | 0.0087 | 84% |
| V–F | 1.961 | 1 | 0.0032 | 0.0034 | 0.0041 | 0.0052 | 0.0071 | 0.0091 | 82% |
| V–F | 1.981 | 1 | 0.0032 | 0.0034 | 0.0041 | 0.0052 | 0.0070 | 0.0090 | 83% |
| V–F | 1.989 | 1 | 0.0033 | 0.0035 | 0.0043 | 0.0054 | 0.0074 | 0.0095 | 85% |
| Co–F | 1.708 | 1 | 0.0016 | 0.0016 | 0.0016 | 0.0017 | 0.0020 | 0.0023 | 94% |
| Co–F | 1.708 | 1 | 0.0016 | 0.0016 | 0.0016 | 0.0017 | 0.0020 | 0.0023 | 94% |
| Co–F | 1.830 | 1 | 0.0023 | 0.0024 | 0.0026 | 0.0030 | 0.0038 | 0.0048 | 80% |
| Co–F | 1.832 | 1 | 0.0023 | 0.0024 | 0.0026 | 0.0030 | 0.0039 | 0.0049 | 79% |
| Co–F | 1.835 | 1 | 0.0025 | 0.0026 | 0.0029 | 0.0034 | 0.0044 | 0.0056 | 85% |
| Co–F | 1.838 | 1 | 0.0025 | 0.0026 | 0.0030 | 0.0035 | 0.0046 | 0.0058 | 84% |
| Co–F | 1.842 | 1 | 0.0024 | 0.0025 | 0.0027 | 0.0032 | 0.0041 | 0.0051 | 79% |
| Co–F | 1.843 | 1 | 0.0024 | 0.0025 | 0.0027 | 0.0032 | 0.0042 | 0.0052 | 79% |
| Co–F | 1.850 | 1 | 0.0026 | 0.0027 | 0.0031 | 0.0038 | 0.0050 | 0.0063 | 76% |
| Co–F | 1.850 | 1 | 0.0026 | 0.0027 | 0.0031 | 0.0038 | 0.0050 | 0.0063 | 76% |
| Co–F | 1.853 | 1 | 0.0025 | 0.0026 | 0.0029 | 0.0035 | 0.0045 | 0.0057 | 85% |
| Co–F | 1.854 | 1 | 0.0025 | 0.0026 | 0.0029 | 0.0035 | 0.0046 | 0.0058 | 84% |
| Co–F | 1.857 | 1 | 0.0026 | 0.0027 | 0.0032 | 0.0038 | 0.0051 | 0.0064 | 75% |
| Co–F | 1.858 | 1 | 0.0026 | 0.0027 | 0.0031 | 0.0038 | 0.0050 | 0.0064 | 75% |
| Co–F | 1.874 | 1 | 0.0025 | 0.0026 | 0.0029 | 0.0034 | 0.0045 | 0.0056 | 77% |
| Co–F | 1.875 | 1 | 0.0025 | 0.0026 | 0.0029 | 0.0034 | 0.0044 | 0.0055 | 77% |
| Co–F | 1.885 | 1 | 0.0030 | 0.0032 | 0.0039 | 0.0050 | 0.0067 | 0.0086 | 79% |
| Co–F | 1.885 | 1 | 0.0030 | 0.0033 | 0.0040 | 0.0051 | 0.0070 | 0.0089 | 78% |
| Co–F | 1.892 | 1 | 0.0026 | 0.0027 | 0.0031 | 0.0037 | 0.0048 | 0.0061 | 84% |
| Co–F | 1.892 | 1 | 0.0027 | 0.0027 | 0.0031 | 0.0037 | 0.0049 | 0.0062 | 74% |
| Co–F | 1.895 | 1 | 0.0027 | 0.0027 | 0.0031 | 0.0037 | 0.0049 | 0.0061 | 74% |
| Co–F | 1.896 | 1 | 0.0027 | 0.0027 | 0.0031 | 0.0038 | 0.0050 | 0.0063 | 86% |
| Co–F | 1.899 | 1 | 0.0025 | 0.0026 | 0.0029 | 0.0034 | 0.0044 | 0.0055 | 84% |
| Co–F | 1.900 | 1 | 0.0025 | 0.0026 | 0.0029 | 0.0034 | 0.0044 | 0.0055 | 84% |
| Co–F | 1.901 | 1 | 0.0029 | 0.0030 | 0.0036 | 0.0044 | 0.0059 | 0.0076 | 72% |
| Co–F | 1.902 | 1 | 0.0029 | 0.0030 | 0.0036 | 0.0044 | 0.0059 | 0.0075 | 72% |
| Co–F | 1.902 | 1 | 0.0028 | 0.0029 | 0.0033 | 0.0041 | 0.0054 | 0.0068 | 74% |
| Co–F | 1.904 | 1 | 0.0028 | 0.0029 | 0.0034 | 0.0042 | 0.0055 | 0.0070 | 73% |
| Co–F | 1.908 | 1 | 0.0029 | 0.0031 | 0.0036 | 0.0044 | 0.0060 | 0.0076 | 71% |
| Co–F | 1.909 | 1 | 0.0033 | 0.0036 | 0.0045 | 0.0058 | 0.0080 | 0.0103 | 76% |
| Co–F | 1.909 | 1 | 0.0029 | 0.0031 | 0.0036 | 0.0045 | 0.0060 | 0.0076 | 70% |
| Co–F | 1.910 | 1 | 0.0032 | 0.0035 | 0.0044 | 0.0056 | 0.0077 | 0.0099 | 77% |
| Co–F | 1.918 | 1 | 0.0029 | 0.0031 | 0.0037 | 0.0047 | 0.0063 | 0.0081 | 81% |
| Co–F | 1.921 | 1 | 0.0029 | 0.0031 | 0.0037 | 0.0046 | 0.0062 | 0.0079 | 71% |
| Co–F | 1.921 | 1 | 0.0029 | 0.0031 | 0.0038 | 0.0047 | 0.0064 | 0.0082 | 82% |
| Co–F | 1.922 | 1 | 0.0030 | 0.0031 | 0.0038 | 0.0047 | 0.0063 | 0.0081 | 70% |
| Co–F | 1.923 | 1 | 0.0029 | 0.0031 | 0.0037 | 0.0045 | 0.0061 | 0.0078 | 71% |
| Co–F | 1.925 | 1 | 0.0029 | 0.0031 | 0.0037 | 0.0046 | 0.0062 | 0.0079 | 70% |
| Co–F | 1.927 | 1 | 0.0029 | 0.0030 | 0.0035 | 0.0044 | 0.0058 | 0.0074 | 73% |
| Co–F | 1.927 | 1 | 0.0027 | 0.0028 | 0.0032 | 0.0038 | 0.0050 | 0.0064 | 83% |
| Co–F | 1.927 | 1 | 0.0032 | 0.0035 | 0.0043 | 0.0055 | 0.0075 | 0.0097 | 78% |
| Co–F | 1.927 | 1 | 0.0029 | 0.0030 | 0.0035 | 0.0044 | 0.0059 | 0.0075 | 72% |
| Co–F | 1.928 | 1 | 0.0028 | 0.0029 | 0.0033 | 0.0041 | 0.0054 | 0.0069 | 74% |
| Co–F | 1.929 | 1 | 0.0028 | 0.0029 | 0.0034 | 0.0041 | 0.0055 | 0.0069 | 73% |
| Co–F | 1.930 | 1 | 0.0033 | 0.0036 | 0.0044 | 0.0057 | 0.0078 | 0.0101 | 76% |
| Co–F | 1.932 | 1 | 0.0027 | 0.0028 | 0.0032 | 0.0039 | 0.0052 | 0.0066 | 83% |
| Co–F | 1.936 | 1 | 0.0028 | 0.0029 | 0.0034 | 0.0042 | 0.0056 | 0.0071 | 73% |
| Co–F | 1.939 | 1 | 0.0028 | 0.0029 | 0.0034 | 0.0042 | 0.0057 | 0.0072 | 73% |
| Co–F | 1.942 | 1 | 0.0029 | 0.0030 | 0.0035 | 0.0043 | 0.0057 | 0.0072 | 80% |
| Co–F | 1.943 | 1 | 0.0029 | 0.0030 | 0.0035 | 0.0043 | 0.0057 | 0.0072 | 80% |
| Co–F | 1.960 | 1 | 0.0033 | 0.0035 | 0.0043 | 0.0055 | 0.0075 | 0.0096 | 73% |
| Co–F | 1.961 | 1 | 0.0033 | 0.0035 | 0.0044 | 0.0056 | 0.0077 | 0.0099 | 73% |
| Co–F | 1.977 | 1 | 0.0032 | 0.0035 | 0.0043 | 0.0055 | 0.0076 | 0.0097 | 65% |
| Co–F | 1.978 | 1 | 0.0032 | 0.0035 | 0.0043 | 0.0055 | 0.0076 | 0.0098 | 65% |
| Co–F | 1.983 | 1 | 0.0034 | 0.0036 | 0.0046 | 0.0059 | 0.0082 | 0.0105 | 74% |
| Co–F | 1.989 | 1 | 0.0032 | 0.0036 | 0.0045 | 0.0058 | 0.0080 | 0.0103 | 63% |
| Co–F | 1.993 | 1 | 0.0035 | 0.0037 | 0.0048 | 0.0062 | 0.0085 | 0.0110 | 75% |
| Co–F | 1.995 | 1 | 0.0033 | 0.0036 | 0.0045 | 0.0058 | 0.0080 | 0.0103 | 63% |
| Co–F | 2.264 | 1 | 0.0067 | 0.0100 | 0.0167 | 0.0239 | 0.0352 | 0.0465 | 18% |
| Co–F | 2.281 | 1 | 0.0070 | 0.0107 | 0.0182 | 0.0262 | 0.0385 | 0.0510 | 14% |

Where a shell is narrow, a measurement sees its thermal σ² and the static variance of its lengths added together. By kind, and split at any gap of over 0.2 Å, these are:

| Pair | Contacts in the primitive cell | Mean length (Å) | Static variance (Å²) | Thermal σ² at 20 K (Å²) | At 300 K | Range of lengths (Å) | Range of σ² at 300 K |
| --- | --- | --- | --- | --- | --- | --- | --- |
| V–F from 1.69 Å | 8 | 1.709 | 0.0002 | 0.0016 | 0.0017 | 1.691 to 1.725 | 0.0016 to 0.0018 |
| V–F from 1.95 Å | 4 | 1.971 | 0.0002 | 0.0032 | 0.0052 | 1.954 to 1.989 | 0.0050 to 0.0054 |
| Co–F from 1.71 Å | 58 | 1.901 | 0.0031 | 0.0028 | 0.0043 | 1.708 to 1.995 | 0.0017 to 0.0062 |
| Co–F from 2.26 Å | 2 | 2.272 | 0.0001 | 0.0069 | 0.0251 | 2.264 to 2.281 | 0.0239 to 0.0262 |

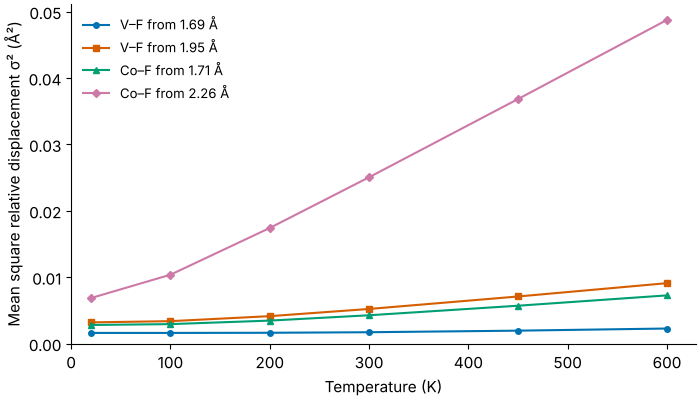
The mean σ² of each kind of near contact in S6. A stiff bond has a small value that rises slowly.

#### Pair distribution

Every pair within 13.5 Å adds a Gaussian of variance σ² at its distance. With ρᵢⱼ(r) the pairs of two elements per Å and per atom, each counted from both of its atoms, ρ the atoms per Å³ and w an element's weight, G(r) = Σ wᵢ·wⱼ·ρᵢⱼ(r)/(⟨w⟩²·r) − 4πr·ρ. Here ρ = 1/13.342. For X-rays w is taken as the atomic number, and for neutrons it is the natural element's scattering length in pymatgen's table. That length is negative for V, whose pairs with the other elements give negative peaks. At 300 K, in 1/Å²:

| r (Å) | X-rays | neutrons |
| --- | --- | --- |
| 1.20 | −1.13 | −1.13 |
| 1.30 | −1.22 | −1.22 |
| 1.40 | −1.32 | −1.32 |
| 1.50 | −1.41 | −1.41 |
| 1.60 | −1.39 | −1.50 |
| 1.70 | 1.17 | −1.41 |
| 1.80 | 2.23 | −0.17 |
| 1.90 | 6.82 | 1.68 |
| 2.00 | 2.35 | −0.33 |
| 2.10 | −1.34 | −1.76 |
| 2.20 | −1.92 | −1.98 |
| 2.30 | −1.94 | −1.80 |
| 2.40 | −1.62 | −0.62 |
| 2.50 | −0.78 | 2.08 |
| 2.60 | 0.21 | 5.16 |
| 2.70 | 0.51 | 6.25 |
| 2.80 | −0.31 | 4.05 |
| 2.90 | −1.40 | 1.09 |
| 3.00 | −1.91 | −0.46 |
| 3.10 | −1.81 | −1.09 |
| 3.20 | −1.91 | −1.55 |
| 3.30 | −1.93 | −1.81 |
| 3.40 | −0.81 | −1.58 |
| 3.50 | 2.87 | −1.17 |
| 3.60 | 6.58 | −0.30 |
| 3.70 | 3.92 | 0.21 |
| 3.80 | 1.11 | 0.30 |
| 3.90 | −0.55 | −0.30 |
| 4.00 | −1.80 | −1.35 |
| 4.10 | −2.06 | −1.71 |
| 4.20 | −1.45 | −1.49 |
| 4.30 | −0.39 | −0.91 |
| 4.40 | 0.85 | −0.13 |
| 4.50 | 1.64 | 0.54 |
| 4.60 | 1.30 | 0.82 |
| 4.70 | 0.42 | 0.95 |
| 4.80 | 0.15 | 1.25 |
| 4.90 | 0.13 | 1.60 |
| 5.00 | 0.22 | 1.85 |
| 5.10 | 0.45 | 1.97 |
| 5.20 | 0.97 | 2.10 |
| 5.30 | 1.81 | 2.09 |
| 5.40 | 1.62 | 1.30 |
| 5.50 | 0.29 | −0.24 |
| 5.60 | −0.68 | −1.39 |
| 5.70 | −1.01 | −1.84 |
| 5.80 | −1.14 | −1.99 |
| 5.90 | −1.03 | −1.92 |
| 6.00 | −0.81 | −1.58 |
| 6.10 | −0.70 | −1.04 |
| 6.20 | −0.66 | −0.55 |
| 6.30 | −0.64 | −0.29 |
| 6.40 | −0.61 | −0.24 |
| 6.50 | −0.62 | −0.29 |
| 6.60 | −0.56 | −0.22 |
| 6.70 | −0.20 | 0.06 |
| 6.80 | 0.06 | 0.29 |
| 6.90 | 0.08 | 0.40 |
| 7.00 | 0.45 | 0.74 |
| 7.10 | 1.45 | 1.43 |
| 7.20 | 1.46 | 1.81 |
| 7.30 | 0.12 | 1.58 |
| 7.40 | −0.73 | 1.20 |
| 7.50 | −0.91 | 0.78 |
| 7.60 | −0.35 | 0.29 |
| 7.70 | 0.42 | −0.30 |
| 7.80 | 0.52 | −0.81 |
| 7.90 | 0.48 | −1.07 |
| 8.00 | 0.32 | −1.33 |

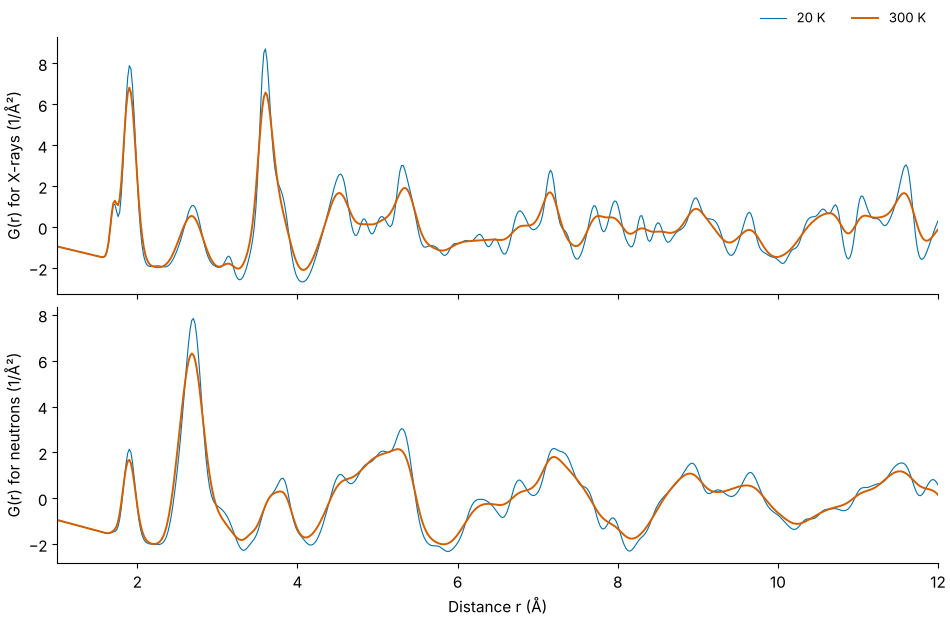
The reduced pair distribution function of S6 at 20 and 300 K, weighted for X-rays and for neutrons. The peaks' widths come from harmonic vibration alone, with no instrument's blur.

#### Kinetic energies and isotopes

An atom's kinetic energy K is half of its share of every mode's energy, and its mean force constant is its mass times its mean square angular frequency. K exceeds the classical 3kT/2 by an amount that, when hot, goes as the force constant over the mass, so among one element's sites the stiffest draws the heavy isotopes most. Modes too soft to count elsewhere are given their classical energy here. For a nominal isotope one unit heavier than the element's mean mass m, whether or not it has one, ln β = (K/kT − 3/2)/(m + 1), to first order in the mass. For the first site below at 300 K that is (46.243/25.852 − 1.5)/(19.00 + 1) = 14.44×10⁻³. Between two phases at equilibrium the difference of their 1000 ln β is the vibrational part of the fractionation, per thousand. In the heaviest elements the nucleus's size matters more.

| Element | Atoms | Nearest neighbour (Å) | K at 20 K (meV) | K at 300 K | K at 600 K | Force constant (N/m) | 1000 ln β at 300 K | At 600 K |
| --- | --- | --- | --- | --- | --- | --- | --- | --- |
| F | 1 | 1.902 | 27.360 | 46.243 | 81.485 | 121 | 14.44 | 3.80 |
| F | 1 | 1.895 | 29.816 | 47.508 | 82.176 | 142 | 16.89 | 4.47 |
| F | 1 | 1.854 | 31.752 | 48.324 | 82.600 | 155 | 18.46 | 4.88 |
| F | 1 | 1.850 | 28.627 | 47.093 | 81.975 | 136 | 16.08 | 4.27 |
| F | 1 | 1.858 | 28.993 | 47.207 | 82.031 | 138 | 16.30 | 4.33 |
| F | 1 | 1.892 | 29.534 | 47.462 | 82.149 | 141 | 16.80 | 4.44 |
| F | 1 | 1.694 | 30.217 | 50.221 | 83.982 | 203 | 22.13 | 6.21 |
| F | 1 | 1.695 | 30.846 | 50.287 | 84.005 | 203 | 22.26 | 6.24 |
| F | 1 | 1.909 | 26.958 | 45.940 | 81.320 | 115 | 13.85 | 3.64 |
| F | 1 | 1.899 | 28.735 | 47.092 | 81.952 | 135 | 16.08 | 4.25 |
| F | 1 | 1.901 | 27.344 | 46.233 | 81.480 | 120 | 14.42 | 3.79 |
| F | 1 | 1.708 | 26.201 | 48.273 | 82.863 | 167 | 18.37 | 5.13 |
| F | 1 | 1.875 | 29.217 | 47.286 | 82.064 | 139 | 16.46 | 4.36 |
| F | 1 | 1.842 | 30.057 | 47.776 | 82.340 | 147 | 17.40 | 4.63 |
| F | 1 | 1.850 | 28.593 | 47.057 | 81.953 | 135 | 16.01 | 4.25 |
| F | 1 | 1.725 | 30.139 | 49.629 | 83.569 | 189 | 20.99 | 5.82 |
| F | 1 | 1.918 | 28.666 | 46.989 | 81.889 | 133 | 15.88 | 4.19 |
| F | 1 | 1.724 | 30.263 | 49.679 | 83.597 | 190 | 21.08 | 5.84 |
| F | 1 | 1.910 | 27.061 | 45.989 | 81.346 | 116 | 13.95 | 3.67 |
| F | 1 | 1.900 | 28.701 | 47.034 | 81.918 | 134 | 15.97 | 4.22 |
| F | 1 | 1.978 | 28.674 | 46.516 | 81.604 | 124 | 14.97 | 3.92 |
| F | 1 | 1.874 | 29.167 | 47.256 | 82.047 | 138 | 16.40 | 4.34 |
| F | 1 | 1.885 | 26.837 | 45.961 | 81.329 | 116 | 13.89 | 3.65 |
| F | 1 | 1.830 | 29.438 | 47.602 | 82.263 | 145 | 17.07 | 4.55 |
| F | 1 | 1.843 | 29.959 | 47.720 | 82.310 | 146 | 17.30 | 4.60 |
| F | 1 | 1.921 | 28.759 | 47.056 | 81.926 | 134 | 16.01 | 4.23 |
| F | 1 | 1.720 | 30.636 | 49.845 | 83.694 | 193 | 21.41 | 5.94 |
| F | 1 | 1.691 | 30.597 | 50.379 | 84.077 | 206 | 22.44 | 6.31 |
| F | 1 | 1.835 | 28.486 | 46.837 | 81.821 | 131 | 15.59 | 4.12 |
| F | 1 | 1.853 | 31.814 | 48.352 | 82.615 | 155 | 18.52 | 4.89 |
| F | 1 | 1.977 | 28.706 | 46.514 | 81.603 | 124 | 14.96 | 3.91 |
| F | 1 | 1.885 | 26.771 | 45.931 | 81.313 | 115 | 13.84 | 3.63 |
| F | 1 | 1.892 | 29.769 | 47.486 | 82.164 | 142 | 16.84 | 4.46 |
| F | 1 | 1.857 | 28.890 | 47.163 | 82.008 | 137 | 16.22 | 4.31 |
| F | 1 | 1.832 | 29.411 | 47.588 | 82.256 | 145 | 17.04 | 4.55 |
| F | 1 | 1.695 | 30.388 | 50.210 | 83.972 | 203 | 22.11 | 6.20 |
| F | 1 | 1.896 | 29.311 | 47.301 | 82.056 | 138 | 16.49 | 4.35 |
| F | 1 | 1.725 | 30.192 | 49.640 | 83.573 | 189 | 21.01 | 5.82 |
| F | 1 | 1.838 | 28.452 | 46.814 | 81.807 | 131 | 15.54 | 4.11 |
| F | 1 | 1.708 | 26.187 | 48.278 | 82.866 | 167 | 18.37 | 5.14 |
| V | 1 | 1.691 | 36.905 | 54.327 | 86.366 | 749 | 11.58 | 3.28 |
| V | 1 | 1.695 | 36.832 | 54.255 | 86.323 | 745 | 11.53 | 3.26 |
| Co | 1 | 1.835 | 25.999 | 45.841 | 81.274 | 354 | 4.56 | 1.20 |
| Co | 1 | 1.850 | 25.533 | 45.476 | 81.064 | 333 | 4.32 | 1.13 |
| Co | 1 | 1.708 | 24.836 | 46.087 | 81.485 | 378 | 4.72 | 1.27 |
| Co | 1 | 1.885 | 25.394 | 45.352 | 80.989 | 326 | 4.24 | 1.11 |
| Co | 1 | 1.850 | 25.481 | 45.450 | 81.050 | 332 | 4.31 | 1.13 |
| Co | 1 | 1.885 | 25.370 | 45.338 | 80.981 | 325 | 4.23 | 1.11 |
| Co | 1 | 1.832 | 25.605 | 45.594 | 81.136 | 341 | 4.40 | 1.16 |
| Co | 1 | 1.708 | 24.857 | 46.078 | 81.480 | 377 | 4.71 | 1.27 |
| Co | 1 | 1.838 | 26.026 | 45.848 | 81.277 | 354 | 4.56 | 1.20 |
| Co | 1 | 1.830 | 25.532 | 45.570 | 81.124 | 339 | 4.38 | 1.15 |

### Limits

As a test, six supercells were drawn from the harmonic phonons' own distribution of displacements, with zero-point motion. This is the rms force that the harmonic constants miss in them, as a share of the whole, at the first of 100, 300 and 600 K where it passes 40%. The test's supercell is smaller than the phonons', and has harmonic constants of its own. A large share need not shift an element's mean frequency much.

| T (K) | All atoms of S6 | F | V | Co |
| --- | --- | --- | --- | --- |
| 600 | 47% | 49% | 43% | 46% |

The motion is harmonic, so the peaks are symmetric. These values have no error bar of their own. The potential has no spins, so magnetic order, its heat capacity and its coupling to the lattice are left out. In S6 47% of the rms force at 600 K isn't harmonic, so its values at that temperature and above are rough. No separate long-range electric term is added to the phonons, so the splitting of longitudinal from transverse optical modes is missing at Γ and rough near it.
